# Simulated properties of K2Tl2Ag2Sn9Au3Cl27, polymorph S153

The nominal charges in K2Tl2Ag2Sn9Au3Cl27 are K +1, Tl +1, Ag +1, Sn +2, Au +1 and Cl -1. A structure search gave the polymorphs and their orderings their names. “The learned potential” is the interatomic potential of that search. Our DFT code, like VASP, is a plane-wave DFT code. These logs supplement a report on the compound, whose other calculations supply the inputs that aren't derived here.

S153, an ordered state, as relaxed in r²SCAN+rVV10 with no U, in fractional coordinates:
P1; a 9.845, b 11.426, c 11.912, α 78.4, β 83.3, γ 77.7
K 0.182 0.863 0.638
K 0.095 0.695 0.070
Tl 0.556 0.050 0.789
Tl 0.377 0.902 0.229
Ag 0.910 0.180 0.418
Ag 0.793 0.094 0.225
Sn 0.975 0.083 0.917
Sn 0.731 0.814 0.470
Sn 0.558 0.702 0.918
Sn 0.695 0.397 0.619
Sn 0.414 0.316 0.072
Sn 0.286 0.232 0.456
Sn 0.296 0.563 0.412
Sn 0.080 0.477 0.804
Sn 0.731 0.435 0.181
Au 0.577 0.470 0.001
Au 0.103 0.252 0.798
Au 0.760 0.581 0.477
Cl 0.730 0.124 0.986
Cl 0.750 0.413 0.808
Cl 0.938 0.257 0.178
Cl 0.534 0.972 0.510
Cl 0.494 0.154 0.231
Cl 0.804 0.180 0.647
Cl 0.335 0.844 0.886
Cl 0.256 0.114 0.669
Cl 0.322 0.179 0.984
Cl 0.464 0.353 0.669
Cl 0.399 0.712 0.491
Cl 0.681 0.773 0.739
Cl 0.210 0.401 0.185
Cl 0.266 0.557 0.860
Cl 0.451 0.616 0.228
Cl 0.040 0.352 0.483
Cl 0.851 0.566 0.259
Cl 0.035 0.632 0.635
Cl 0.110 0.726 0.325
Cl 0.057 0.969 0.102
Cl 0.180 0.069 0.398
Cl 0.918 0.567 0.949
Cl 0.728 0.887 0.259
Cl 0.958 0.902 0.845
Cl 0.655 0.320 0.373
Cl 0.634 0.833 0.022
Cl 0.899 0.937 0.490
K has 7 or 8 Cl at 3.06–3.51 Å; Tl has 9 Cl at 3.20–3.84 Å; Ag has 4 or 6 Cl at 2.51–2.92 Å; Sn has 3 Cl at 2.40–2.64 Å; Au has 1 Cl at 2.56–2.79 Å; Sn–Au contacts of 2.54–2.61 Å.
By those neighbours, the K polyhedra share edges with one another and form isolated groups; the Tl polyhedra share edges with one another and form isolated groups; the Ag polyhedra share corners with one another and form isolated groups; no two Sn share an anion; no two Au share an anion. All the bonds between cations and anions together form a three-dimensional network.

A calculation below may use another cell or other axes, or relax the structure again.

## Charges and bonding of K2Tl2Ag2Sn9Au3Cl27 in polymorph S153

It is one ordered structure, in space group P1.

Bader's analysis divides space at the surfaces across which the electron density has no gradient, so that each nucleus has a basin. The basins were found in the density of all electrons, rebuilt from the projector-augmented waves, with the weights of Yu and Trinkle in critic2. The smooth valence density was then added up in them, since a grid can't resolve the cusps at the nuclei.

The cell has 45 atoms, and these vectors in Å, which fix the axes x, y and z and all fractional coordinates: a₁ = (9.8446, -0.0205, 0.1086); a₂ = (2.4534, 11.1591, 0.1093); a₃ = (1.2720, 2.0559, 11.6638). The density is that of r²SCAN+rVV10 in VASP at 600 eV, on a 2×2×2 mesh of k-points, and is tabulated on a grid of 144×180×180 points.

```
       N       E                     dE             d eps       ncg     rms          rms(c)
DAV:   1    -0.731902932833E+03   -0.73190E+03   -0.97446E+00  7512   0.271E+01    0.702E+00
DAV:   2    -0.732022918189E+03   -0.11999E+00   -0.29374E+00  8640   0.138E+01    0.440E+00
DAV:   3    -0.731980927550E+03    0.41991E-01   -0.37639E-01  6880   0.851E+00    0.182E+00
DAV:   4    -0.732031178034E+03   -0.50250E-01   -0.53382E-01  8696   0.257E+00    0.123E+00
DAV:   5    -0.732026517063E+03    0.46610E-02   -0.51794E-02  8520   0.221E+00    0.866E-01
DAV:   6    -0.732023326561E+03    0.31905E-02   -0.10531E-02  7896   0.103E+00    0.454E-01
DAV:   7    -0.732022857068E+03    0.46949E-03   -0.17696E-02  8368   0.718E-01    0.104E-01
DAV:   8    -0.732023215280E+03   -0.35821E-03   -0.47028E-03  7952   0.463E-01    0.114E-01
DAV:   9    -0.732023025231E+03    0.19005E-03   -0.43675E-04  6536   0.177E-01    0.670E-02
DAV:  10    -0.732022998979E+03    0.26251E-04   -0.21984E-04  4360   0.235E-01    0.220E-02
DAV:  11    -0.732023004845E+03   -0.58662E-05   -0.47907E-04  5968   0.640E-02    0.444E-02
DAV:  12    -0.732023000154E+03    0.46916E-05   -0.27909E-05  3688   0.940E-02
   1 F= -.73202300E+03 E0= -.73202300E+03  d E =-.374814E-29
```

This is critic2's table, with the atoms in order of atomic number. Volumes are in bohr³, each of 0.14818 Å³. The last column has the valence electrons in each basin, and the columns cp, ncp and mult, which label the sites, aren't used. Nor are Pop and Lap, the sums of the whole density and its Laplacian, which the cusps spoil.

```
* Integrated atomic properties
# Integrable properties 1 to 4
# Id   cp   ncp   Name  Z   mult     Volume            Pop             Lap          electrons
  1    1    1      Cl   17  --   1.99449404E+02  1.74103389E+01  1.50260670E+00  7.62342000E+00
  2    2    2      Cl   17  --   2.00578975E+02  1.73924611E+01  3.16977298E-01  7.60877355E+00
  3    3    3      Cl   17  --   1.97606889E+02  1.91491280E+01  7.70948546E-01  7.57246151E+00
  4    4    4      Cl   17  --   2.16442369E+02  1.84597583E+01 -8.60280197E+01  7.62150146E+00
  5    5    5      Cl   17  --   1.84798285E+02  1.74005266E+01 -6.51563950E+00  7.62013236E+00
  6    6    6      Cl   17  --   2.00144833E+02  1.71609637E+01  1.03085120E+01  7.60516712E+00
  7    7    7      Cl   17  --   2.29884014E+02  1.73304216E+01 -1.74460907E+00  7.65505583E+00
  8    8    8      Cl   17  --   1.93374313E+02  1.72787941E+01 -7.35645004E+00  7.61541403E+00
  9    9    9      Cl   17  --   2.25101199E+02  1.73849777E+01  1.06187290E+00  7.60436999E+00
  10   10   10     Cl   17  --   2.30953946E+02  1.72778330E+01  6.16769078E+00  7.62644523E+00
  11   11   11     Cl   17  --   2.32545152E+02  1.72572214E+01 -5.86705378E-01  7.68626934E+00
  12   12   12     Cl   17  --   2.16667099E+02  1.90648593E+01  1.37641310E+01  7.62688936E+00
  13   13   13     Cl   17  --   2.22145043E+02  1.73230291E+01  5.65670630E-01  7.62886785E+00
  14   14   14     Cl   17  --   2.29759637E+02  1.75499083E+01  7.15751012E-01  7.65195083E+00
  15   15   15     Cl   17  --   2.11678338E+02  1.90162912E+01  2.58088173E+00  7.69026777E+00
  16   16   16     Cl   17  --   2.01192196E+02  1.76737639E+01 -2.51653735E-01  7.65395861E+00
  17   17   17     Cl   17  --   2.03740082E+02  1.71423018E+01  2.80217890E-02  7.55991709E+00
  18   18   18     Cl   17  --   2.19575363E+02  1.79709544E+01 -6.93920949E-02  7.62206763E+00
  19   19   19     Cl   17  --   2.18111978E+02  1.73215773E+01  5.30063729E-02  7.66061636E+00
  20   20   20     Cl   17  --   2.12103682E+02  1.72138796E+01  3.81636695E-01  7.63144340E+00
  21   21   21     Cl   17  --   2.06130059E+02  1.74166795E+01  6.77713403E-01  7.64486846E+00
  22   22   22     Cl   17  --   2.09217162E+02  1.79578147E+01  2.42580925E-01  7.63909659E+00
  23   23   23     Cl   17  --   1.94616377E+02  1.72418545E+01  1.41194284E+00  7.59014758E+00
  24   24   24     Cl   17  --   2.30158866E+02  1.79605180E+01 -5.97351392E+00  7.64341085E+00
  25   25   25     Cl   17  --   1.97800529E+02  1.74558259E+01 -3.37810655E+00  7.63288054E+00
  26   26   26     Cl   17  --   2.13626869E+02  1.79659099E+01 -4.95042419E+00  7.60651405E+00
  27   27   27     Cl   17  --   2.04849850E+02  1.73819238E+01 -1.98727497E-01  7.60642017E+00
  28   28   28     K    19  --   1.52067289E+02  1.81981421E+01 -3.99810970E-02  8.11942911E+00
  29   29   29     K    19  --   1.52638379E+02  1.75842602E+01 -1.50648447E-01  8.11809708E+00
  30   30   30     Ag   47  --   1.32829435E+02  4.49260278E+01  2.64410954E-01  1.83837315E+01
  31   31   31     Ag   47  --   1.38637200E+02  4.48422766E+01 -2.28038539E+00  1.84033638E+01
  32   32   32     Sn   50  --   1.41751396E+02  4.69596608E+01  1.04698296E+00  1.25370424E+01
  33   33   33     Sn   50  --   1.31189680E+02  4.66582904E+01 -6.47418985E-02  1.24959991E+01
  34   34   34     Sn   50  --   1.39774939E+02  4.67394942E+01  1.33969911E+00  1.25282919E+01
  35   35   35     Sn   50  --   1.35467733E+02  4.68250051E+01 -3.26265151E-01  1.24865666E+01
  36   36   36     Sn   50  --   1.36931498E+02  4.73079915E+01 -3.55690174E-01  1.25101954E+01
  37   37   37     Sn   50  --   1.71182012E+02  5.37279358E+01  1.21472738E+00  1.27187229E+01
  38   38   38     Sn   50  --   1.81473242E+02  4.70707245E+01 -1.40454755E+00  1.27506183E+01
  39   39   39     Sn   50  --   1.40484497E+02  4.66073461E+01 -1.79791416E+00  1.24768930E+01
  40   40   40     Sn   50  --   1.37498711E+02  4.68400814E+01 -1.17407319E+00  1.25911433E+01
  41   41   41     Au   79  --   1.92136456E+02  7.96704258E+01 -4.95237965E-01  1.92994714E+01
  42   42   42     Au   79  --   2.01612302E+02  7.58199405E+01  1.56109469E+00  1.91354029E+01
  43   43   43     Au   79  --   2.05371935E+02  7.42779520E+01  6.55972869E-01  1.91093714E+01
  44   44   44     Tl   81  --   2.13310603E+02  5.50996233E+02  7.89335774E+01  1.42064733E+01
  45   45   45     Tl   81  --   2.22642765E+02  7.46878589E+01 -4.23683201E-01  1.42008587E+01
------------------------------------------------------------------------------------------------
  Sum                            8.62925258E+03  1.88689916E+03  1.76080872E-10  4.58000000E+02
```

critic2 took 15.3 s, reading the grids included, with 16 threads (AMD EPYC).

The basins hold 458.000 of the cell's 458 valence electrons, and fill 1278.72 of its 1278.72 Å³. An atom's charge is the valence count that the calculation gives it, less the electrons N in its basin. Its radius is that of a sphere of the basin's volume.

| Site | Atoms | Fractional position | Valence | N | Charge (e) | Volume (Å³) | Radius (Å) |
| --- | --- | --- | --- | --- | --- | --- | --- |
| K1 | 1 | 0.182 0.863 0.638 | 9 | 8.119 | +0.881 | 22.53 | 1.75 |
| K2 | 1 | 0.095 0.695 0.070 | 9 | 8.118 | +0.882 | 22.62 | 1.75 |
| Tl1 | 1 | 0.556 0.050 0.789 | 15 | 14.207 | +0.793 | 31.61 | 1.96 |
| Tl2 | 1 | 0.377 0.902 0.229 | 15 | 14.201 | +0.799 | 32.99 | 1.99 |
| Ag1 | 1 | 0.910 0.180 0.418 | 19 | 18.384 | +0.616 | 19.68 | 1.67 |
| Ag2 | 1 | 0.793 0.094 0.225 | 19 | 18.403 | +0.597 | 20.54 | 1.70 |
| Sn1 | 1 | 0.975 0.083 0.917 | 14 | 12.537 | +1.463 | 21.01 | 1.71 |
| Sn2 | 1 | 0.731 0.814 0.470 | 14 | 12.496 | +1.504 | 19.44 | 1.67 |
| Sn3 | 1 | 0.558 0.702 0.918 | 14 | 12.528 | +1.472 | 20.71 | 1.70 |
| Sn4 | 1 | 0.695 0.397 0.619 | 14 | 12.487 | +1.513 | 20.07 | 1.69 |
| Sn5 | 1 | 0.414 0.316 0.072 | 14 | 12.510 | +1.490 | 20.29 | 1.69 |
| Sn6 | 1 | 0.286 0.232 0.456 | 14 | 12.719 | +1.281 | 25.37 | 1.82 |
| Sn7 | 1 | 0.296 0.563 0.412 | 14 | 12.751 | +1.249 | 26.89 | 1.86 |
| Sn8 | 1 | 0.080 0.477 0.804 | 14 | 12.477 | +1.523 | 20.82 | 1.71 |
| Sn9 | 1 | 0.731 0.435 0.181 | 14 | 12.591 | +1.409 | 20.38 | 1.69 |
| Au1 | 1 | 0.577 0.470 0.001 | 19 | 19.299 | -0.299 | 28.47 | 1.89 |
| Au2 | 1 | 0.103 0.252 0.798 | 19 | 19.135 | -0.135 | 29.88 | 1.92 |
| Au3 | 1 | 0.760 0.581 0.477 | 19 | 19.109 | -0.109 | 30.43 | 1.94 |
| Cl1 | 1 | 0.730 0.124 0.986 | 7 | 7.623 | -0.623 | 29.56 | 1.92 |
| Cl2 | 1 | 0.750 0.413 0.808 | 7 | 7.609 | -0.609 | 29.72 | 1.92 |
| Cl3 | 1 | 0.938 0.257 0.178 | 7 | 7.572 | -0.572 | 29.28 | 1.91 |
| Cl4 | 1 | 0.534 0.972 0.510 | 7 | 7.622 | -0.622 | 32.07 | 1.97 |
| Cl5 | 1 | 0.494 0.154 0.231 | 7 | 7.620 | -0.620 | 27.38 | 1.87 |
| Cl6 | 1 | 0.804 0.180 0.647 | 7 | 7.605 | -0.605 | 29.66 | 1.92 |
| Cl7 | 1 | 0.335 0.844 0.886 | 7 | 7.655 | -0.655 | 34.07 | 2.01 |
| Cl8 | 1 | 0.256 0.114 0.669 | 7 | 7.615 | -0.615 | 28.66 | 1.90 |
| Cl9 | 1 | 0.322 0.179 0.984 | 7 | 7.604 | -0.604 | 33.36 | 2.00 |
| Cl10 | 1 | 0.464 0.353 0.669 | 7 | 7.626 | -0.626 | 34.22 | 2.01 |
| Cl11 | 1 | 0.399 0.712 0.491 | 7 | 7.686 | -0.686 | 34.46 | 2.02 |
| Cl12 | 1 | 0.681 0.773 0.739 | 7 | 7.627 | -0.627 | 32.11 | 1.97 |
| Cl13 | 1 | 0.210 0.401 0.185 | 7 | 7.629 | -0.629 | 32.92 | 1.99 |
| Cl14 | 1 | 0.266 0.557 0.860 | 7 | 7.652 | -0.652 | 34.05 | 2.01 |
| Cl15 | 1 | 0.451 0.616 0.228 | 7 | 7.690 | -0.690 | 31.37 | 1.96 |
| Cl16 | 1 | 0.040 0.352 0.483 | 7 | 7.654 | -0.654 | 29.81 | 1.92 |
| Cl17 | 1 | 0.851 0.566 0.259 | 7 | 7.560 | -0.560 | 30.19 | 1.93 |
| Cl18 | 1 | 0.035 0.632 0.635 | 7 | 7.622 | -0.622 | 32.54 | 1.98 |
| Cl19 | 1 | 0.110 0.726 0.325 | 7 | 7.661 | -0.661 | 32.32 | 1.98 |
| Cl20 | 1 | 0.057 0.969 0.102 | 7 | 7.631 | -0.631 | 31.43 | 1.96 |
| Cl21 | 1 | 0.180 0.069 0.398 | 7 | 7.645 | -0.645 | 30.55 | 1.94 |
| Cl22 | 1 | 0.918 0.567 0.949 | 7 | 7.639 | -0.639 | 31.00 | 1.95 |
| Cl23 | 1 | 0.728 0.887 0.259 | 7 | 7.590 | -0.590 | 28.84 | 1.90 |
| Cl24 | 1 | 0.958 0.902 0.845 | 7 | 7.643 | -0.643 | 34.11 | 2.01 |
| Cl25 | 1 | 0.655 0.320 0.373 | 7 | 7.633 | -0.633 | 29.31 | 1.91 |
| Cl26 | 1 | 0.634 0.833 0.022 | 7 | 7.606 | -0.606 | 31.66 | 1.96 |
| Cl27 | 1 | 0.898 0.937 0.490 | 7 | 7.606 | -0.606 | 30.36 | 1.94 |

For an error bar the charges were found again in r²SCAN with lighter settings: 500 eV, a 1×1×1 mesh, a grid of 120×144×144 points and no rVV10.

```
* Integrated atomic properties
# Integrable properties 1 to 4
# Id   cp   ncp   Name  Z   mult     Volume            Pop             Lap          electrons
  1    1    1      Cl   17  --   1.99349126E+02  1.74315355E+01 -2.00530662E+00  7.62113814E+00
  2    2    2      Cl   17  --   2.00439398E+02  1.70333546E+01  4.90996258E-01  7.60754498E+00
  3    3    3      Cl   17  --   1.97600721E+02  1.68683144E+01 -5.94071830E-01  7.57245725E+00
  4    4    4      Cl   17  --   2.16551052E+02  1.75150638E+01 -2.14442592E-01  7.62456449E+00
  5    5    5      Cl   17  --   1.84736930E+02  1.71374713E+01 -1.54433336E+00  7.62086420E+00
  6    6    6      Cl   17  --   1.99934315E+02  1.73534541E+01 -4.96462381E-02  7.60505284E+00
  7    7    7      Cl   17  --   2.30127056E+02  1.69230794E+01 -1.11355515E+01  7.65586697E+00
  8    8    8      Cl   17  --   1.93370127E+02  1.69914161E+01  9.54681438E-03  7.61647842E+00
  9    9    9      Cl   17  --   2.25095036E+02  1.69371474E+01 -3.18427966E+00  7.60431490E+00
  10   10   10     Cl   17  --   2.31096073E+02  1.73022425E+01  2.52025476E-01  7.62531981E+00
  11   11   11     Cl   17  --   2.32634719E+02  1.72513030E+01  2.88620174E-01  7.68631593E+00
  12   12   12     Cl   17  --   2.16340410E+02  1.70971145E+01  6.95083123E-01  7.62536432E+00
  13   13   13     Cl   17  --   2.22116671E+02  1.74777288E+01 -6.93305562E-01  7.62863951E+00
  14   14   14     Cl   17  --   2.29775473E+02  1.87712834E+01  2.31851207E+00  7.65082369E+00
  15   15   15     Cl   17  --   2.11817653E+02  1.75917382E+01  1.01508593E-03  7.69267345E+00
  16   16   16     Cl   17  --   2.01379679E+02  1.71056062E+01  5.19189217E-02  7.65423073E+00
  17   17   17     Cl   17  --   2.03683953E+02  1.70274716E+01 -4.30811197E-01  7.56178090E+00
  18   18   18     Cl   17  --   2.19383812E+02  1.72190387E+01 -8.11678999E-01  7.62132382E+00
  19   19   19     Cl   17  --   2.18273992E+02  1.73629094E+01  1.21227905E+00  7.66106495E+00
  20   20   20     Cl   17  --   2.12057233E+02  1.70921756E+01 -4.73572963E-02  7.62978945E+00
  21   21   21     Cl   17  --   2.06279424E+02  1.73694165E+01  1.41979784E-01  7.64536666E+00
  22   22   22     Cl   17  --   2.09161842E+02  1.69811854E+01 -3.38589969E+00  7.63690358E+00
  23   23   23     Cl   17  --   1.94453063E+02  1.70092882E+01 -1.15396573E+00  7.58631383E+00
  24   24   24     Cl   17  --   2.30156579E+02  1.79045152E+01  3.13050566E+00  7.64277140E+00
  25   25   25     Cl   17  --   1.97940521E+02  1.71963959E+01 -1.33813594E+00  7.63497243E+00
  26   26   26     Cl   17  --   2.13390539E+02  2.07639339E+01  1.14886626E+00  7.60491381E+00
  27   27   27     Cl   17  --   2.04915281E+02  1.72571354E+01  8.14850097E-01  7.60859304E+00
  28   28   28     K    19  --   1.52225695E+02  1.91352914E+01  9.18811380E-01  8.11826933E+00
  29   29   29     K    19  --   1.52767342E+02  1.84225028E+01 -5.42574353E-02  8.11646882E+00
  30   30   30     Ag   47  --   1.32967068E+02  4.62038959E+01  1.79189786E-01  1.83871915E+01
  31   31   31     Ag   47  --   1.38502742E+02  4.43122580E+01  4.51590102E-01  1.83998571E+01
  32   32   32     Sn   50  --   1.41745221E+02  9.21282411E+01  2.76801572E-01  1.25382700E+01
  33   33   33     Sn   50  --   1.31196594E+02  4.65035569E+01 -9.95320243E-01  1.24986135E+01
  34   34   34     Sn   50  --   1.39873672E+02  5.06760339E+01 -8.23302316E-02  1.25314143E+01
  35   35   35     Sn   50  --   1.35268897E+02  4.70556321E+01  6.69861556E-01  1.24834413E+01
  36   36   36     Sn   50  --   1.37213584E+02  4.56966938E+01 -8.20554784E-01  1.25175750E+01
  37   37   37     Sn   50  --   1.71311869E+02  4.58765814E+01  1.09428860E+00  1.27207822E+01
  38   38   38     Sn   50  --   1.81436692E+02  4.64008402E+01 -1.44300148E+00  1.27525674E+01
  39   39   39     Sn   50  --   1.40570816E+02  4.56771771E+01 -1.45817094E+00  1.24801981E+01
  40   40   40     Sn   50  --   1.37557681E+02  4.69333834E+01  8.81470061E-01  1.25958423E+01
  41   41   41     Au   79  --   1.91952377E+02  8.17205625E+01  5.50655179E-01  1.92951344E+01
  42   42   42     Au   79  --   2.01465705E+02  7.42852881E+01  3.98659368E+00  1.91301566E+01
  43   43   43     Au   79  --   2.05212049E+02  7.42544347E+01  8.07587874E-01  1.91076847E+01
  44   44   44     Tl   81  --   2.13274603E+02  7.37844096E+01  3.96909332E-01  1.42024644E+01
  45   45   45     Tl   81  --   2.22649294E+02  9.89600418E+01  1.06724634E+01  1.41986252E+01
------------------------------------------------------------------------------------------------
  Sum                            8.62925258E+03  1.46799814E+03 -1.05675468E-11  4.58000000E+02
```

critic2 took 9.7 s, reading the grids included, with 16 threads (AMD EPYC).

Then they were found with those settings in the hybrid HSE06.

```
       N       E                     dE             d eps       ncg     rms          rms(c)
DAV:   1    -0.169462466224E+03   -0.16946E+03   -0.98225E+00   864   0.163E+01    0.733E+00
DAV:   2    -0.169664681170E+03   -0.20221E+00   -0.15781E+00  1024   0.714E+00    0.654E+00
DAV:   3    -0.169683816553E+03   -0.19135E-01   -0.11082E-01   896   0.218E+00    0.510E+00
DAV:   4    -0.169688796387E+03   -0.49798E-02   -0.24370E-02   784   0.115E+00    0.381E+00
DAV:   5    -0.169691594391E+03   -0.27980E-02   -0.64491E-03   480   0.737E-01    0.286E+00
DAV:   6    -0.169693142544E+03   -0.15482E-02   -0.24291E-03   352   0.594E-01    0.212E+00
DAV:   7    -0.169694124692E+03   -0.98215E-03   -0.26064E-03   384   0.578E-01    0.159E+00
DAV:   8    -0.169694791076E+03   -0.66638E-03   -0.19289E-03   352   0.566E-01    0.120E+00
DAV:   9    -0.169695258673E+03   -0.46760E-03   -0.18242E-03   352   0.560E-01    0.916E-01
DAV:  10    -0.169695608326E+03   -0.34965E-03   -0.17050E-03   352   0.540E-01    0.699E-01
DAV:  11    -0.169695878841E+03   -0.27051E-03   -0.15400E-03   352   0.527E-01    0.537E-01
DAV:  12    -0.169696094992E+03   -0.21615E-03   -0.13884E-03   304   0.488E-01    0.419E-01
DAV:  13    -0.169696267311E+03   -0.17232E-03   -0.12115E-03   304   0.470E-01    0.330E-01
DAV:  14    -0.169696407499E+03   -0.14019E-03   -0.10538E-03   304   0.430E-01
   1 F= -.16969641E+03 E0= -.16969641E+03  d E =-.788558E-62
```

```
* Integrated atomic properties
# Integrable properties 1 to 4
# Id   cp   ncp   Name  Z   mult     Volume            Pop             Lap          electrons
  1    1    1      Cl   17  --   1.99688251E+02  1.74388662E+01 -1.95428262E+00  7.62891272E+00
  2    2    2      Cl   17  --   2.00783898E+02  1.70414510E+01  6.19583011E-01  7.61573335E+00
  3    3    3      Cl   17  --   1.98037209E+02  1.68733092E+01 -5.41008618E-01  7.57743453E+00
  4    4    4      Cl   17  --   2.16869915E+02  1.75223975E+01 -2.44615633E-01  7.63182136E+00
  5    5    5      Cl   17  --   1.84981615E+02  1.71454335E+01 -1.15005410E+00  7.62870154E+00
  6    6    6      Cl   17  --   2.00365124E+02  1.73606917E+01 -4.92738725E-02  7.61256147E+00
  7    7    7      Cl   17  --   2.30307286E+02  1.69291405E+01 -1.10241504E+01  7.66254097E+00
  8    8    8      Cl   17  --   1.93673627E+02  1.70010060E+01  2.33516882E-02  7.62607885E+00
  9    9    9      Cl   17  --   2.25590776E+02  1.69459772E+01 -2.79645329E+00  7.61388839E+00
  10   10   10     Cl   17  --   2.31550812E+02  1.73109800E+01  2.08187041E-01  7.63420904E+00
  11   11   11     Cl   17  --   2.33117240E+02  1.72604202E+01  3.03617350E-01  7.69489061E+00
  12   12   12     Cl   17  --   2.16747710E+02  1.71050645E+01  6.78025736E-01  7.63392243E+00
  13   13   13     Cl   17  --   2.22326041E+02  1.74843327E+01 -7.02002464E-01  7.63494748E+00
  14   14   14     Cl   17  --   2.30048251E+02  1.87777727E+01  2.24651908E+00  7.65716655E+00
  15   15   15     Cl   17  --   2.12320129E+02  1.76033699E+01  1.15371921E-01  7.70386590E+00
  16   16   16     Cl   17  --   2.01925377E+02  1.71158497E+01  1.26777524E-01  7.66387628E+00
  17   17   17     Cl   17  --   2.03908073E+02  1.70343030E+01 -3.96528918E-01  7.56856654E+00
  18   18   18     Cl   17  --   2.19674104E+02  1.72265572E+01 -8.50431741E-01  7.62853346E+00
  19   19   19     Cl   17  --   2.18471704E+02  1.73704068E+01  1.17947219E+00  7.66788998E+00
  20   20   20     Cl   17  --   2.12274423E+02  1.70990226E+01 -1.39436010E-01  7.63679747E+00
  21   21   21     Cl   17  --   2.06565408E+02  1.73769324E+01  1.71723036E-01  7.65235666E+00
  22   22   22     Cl   17  --   2.09304282E+02  1.69878013E+01 -3.36808859E+00  7.64342798E+00
  23   23   23     Cl   17  --   1.94670936E+02  1.70153377E+01 -1.95938635E+00  7.59241685E+00
  24   24   24     Cl   17  --   2.30252008E+02  1.79087595E+01  1.49643624E+00  7.64739669E+00
  25   25   25     Cl   17  --   1.98453043E+02  1.72047722E+01 -1.35530565E+00  7.64305465E+00
  26   26   26     Cl   17  --   2.13698839E+02  2.07718295E+01  1.12244182E+00  7.61383996E+00
  27   27   27     Cl   17  --   2.05173147E+02  1.72622513E+01  8.05087087E-01  7.61342483E+00
  28   28   28     K    19  --   1.52589214E+02  1.91353331E+01  8.60150818E-01  8.11792528E+00
  29   29   29     K    19  --   1.53213275E+02  1.84223279E+01 -1.71490422E-02  8.11615305E+00
  30   30   30     Ag   47  --   1.32269717E+02  4.62045608E+01  1.72066073E-01  1.83860847E+01
  31   31   31     Ag   47  --   1.37627232E+02  4.43101787E+01  4.99570544E-01  1.83967897E+01
  32   32   32     Sn   50  --   1.41426856E+02  9.21179317E+01  1.64393766E+00  1.25290326E+01
  33   33   33     Sn   50  --   1.31131932E+02  4.64981065E+01 -8.58383215E-01  1.24932942E+01
  34   34   34     Sn   50  --   1.39451160E+02  5.06670394E+01 -4.08993835E-02  1.25228086E+01
  35   35   35     Sn   50  --   1.35175946E+02  4.70507446E+01  5.55470714E-01  1.24790112E+01
  36   36   36     Sn   50  --   1.37013988E+02  4.56893967E+01 -5.93528599E-01  1.25104510E+01
  37   37   37     Sn   50  --   1.70632725E+02  4.58573376E+01  1.04038569E+00  1.27011645E+01
  38   38   38     Sn   50  --   1.80842591E+02  4.63846976E+01 -1.41018547E+00  1.27356650E+01
  39   39   39     Sn   50  --   1.40406659E+02  4.56728920E+01 -1.48052644E+00  1.24762275E+01
  40   40   40     Sn   50  --   1.37118663E+02  4.69173836E+01  9.13029685E-01  1.25800814E+01
  41   41   41     Au   79  --   1.91103610E+02  8.17030921E+01  5.30382068E-01  1.92774787E+01
  42   42   42     Au   79  --   2.00267849E+02  7.42655785E+01  3.70199324E+00  1.91094323E+01
  43   43   43     Au   79  --   2.03581590E+02  7.42267924E+01  7.25614173E-01  1.90791810E+01
  44   44   44     Tl   81  --   2.12616049E+02  7.37616279E+01  4.28876221E-01  1.41828580E+01
  45   45   45     Tl   81  --   2.22004293E+02  9.89383209E+01  1.07636198E+01  1.41781041E+01
------------------------------------------------------------------------------------------------
  Sum                            8.62925258E+03  1.46799738E+03 -2.89741564E-11  4.58000000E+02
```

The error bar is the root of the sum of the squares of the two changes in each element's mean. It covers the settings and the choice between these two functionals, and not the choice of how to divide space.

| Element | First run (e) | Lighter settings (e) | HSE06 (e) | ± |
| --- | --- | --- | --- | --- |
| K | +0.881 | +0.883 | +0.883 | 0.001 |
| Tl | +0.796 | +0.799 | +0.819 | 0.020 |
| Ag | +0.606 | +0.606 | +0.609 | 0.002 |
| Sn | +1.434 | +1.431 | +1.441 | 0.010 |
| Au | -0.181 | -0.178 | -0.155 | 0.023 |
| Cl | -0.627 | -0.627 | -0.634 | 0.008 |

Hirshfeld's rule divides space otherwise. It shares the density at each point among the atoms in proportion to their free, neutral densities, and usually gives smaller charges. Here it was applied to the smooth valence density of the first run.

```
* Integrated atomic properties
# Integrable properties 1 to 4
# Id   cp   ncp   Name  Z   mult     Volume            Pop             Lap          electrons
  1    1    1      Cl   17  --   1.61985324E+02  1.69591663E+01 -8.87238377E-01  7.17287979E+00
  2    2    2      Cl   17  --   1.60463515E+02  1.69511575E+01 -8.59709060E-01  7.16794260E+00
  3    3    3      Cl   17  --   1.64520105E+02  1.87194993E+01 -7.29834704E-01  7.14462379E+00
  4    4    4      Cl   17  --   1.72676217E+02  1.80166807E+01 -9.12949333E-01  7.17895592E+00
  5    5    5      Cl   17  --   1.51719770E+02  1.69401823E+01 -9.09262797E-01  7.16053170E+00
  6    6    6      Cl   17  --   1.62164107E+02  1.67044171E+01 -8.86425961E-01  7.14938369E+00
  7    7    7      Cl   17  --   1.75728871E+02  1.68455377E+01 -1.00742313E+00  7.17147740E+00
  8    8    8      Cl   17  --   1.55550611E+02  1.68367034E+01 -8.71995241E-01  7.17471780E+00
  9    9    9      Cl   17  --   1.78348671E+02  1.69453646E+01 -8.70675955E-01  7.16503231E+00
  10   10   10     Cl   17  --   1.82299423E+02  1.68327237E+01 -8.95022299E-01  7.18156058E+00
  11   11   11     Cl   17  --   1.77326932E+02  1.67873474E+01 -9.88150788E-01  7.21768438E+00
  12   12   12     Cl   17  --   1.72194018E+02  1.86028368E+01 -9.53431940E-01  7.16522235E+00
  13   13   13     Cl   17  --   1.76016649E+02  1.68581519E+01 -9.33847708E-01  7.16481749E+00
  14   14   14     Cl   17  --   1.76484265E+02  1.70679003E+01 -9.93365785E-01  7.17107190E+00
  15   15   15     Cl   17  --   1.63380528E+02  1.85299726E+01 -1.08481661E+00  7.20481214E+00
  16   16   16     Cl   17  --   1.63102308E+02  1.72358951E+01 -8.83542848E-01  7.21698756E+00
  17   17   17     Cl   17  --   1.67508207E+02  1.67219995E+01 -7.75157361E-01  7.14042336E+00
  18   18   18     Cl   17  --   1.73505299E+02  1.75055377E+01 -9.43955540E-01  7.15752164E+00
  19   19   19     Cl   17  --   1.74075888E+02  1.68692791E+01 -9.22750515E-01  7.20941256E+00
  20   20   20     Cl   17  --   1.70271230E+02  1.67563381E+01 -9.01235145E-01  7.17510483E+00
  21   21   21     Cl   17  --   1.63847401E+02  1.69521522E+01 -9.15684931E-01  7.18185060E+00
  22   22   22     Cl   17  --   1.66642929E+02  1.74855531E+01 -9.81253128E-01  7.16800051E+00
  23   23   23     Cl   17  --   1.59872090E+02  1.68029111E+01 -7.62173989E-01  7.15250852E+00
  24   24   24     Cl   17  --   1.80932170E+02  1.74894517E+01 -9.47118663E-01  7.17383506E+00
  25   25   25     Cl   17  --   1.59342188E+02  1.69895868E+01 -9.24196318E-01  7.16783304E+00
  26   26   26     Cl   17  --   1.73639659E+02  1.75267225E+01 -8.47207040E-01  7.16755159E+00
  27   27   27     Cl   17  --   1.65131402E+02  1.69321334E+01 -8.41589849E-01  7.15794904E+00
  28   28   28     K    19  --   2.71708908E+02  1.89145983E+01  1.89155778E+00  8.82792638E+00
  29   29   29     K    19  --   2.64226011E+02  1.83022780E+01  1.89024276E+00  8.82789648E+00
  30   30   30     Ag   47  --   1.68156016E+02  4.53372924E+01  6.02875277E-01  1.87915363E+01
  31   31   31     Ag   47  --   1.69769950E+02  4.52320264E+01  5.32685304E-01  1.87895307E+01
  32   32   32     Sn   50  --   2.26547029E+02  4.80754668E+01  2.23668833E+00  1.36536133E+01
  33   33   33     Sn   50  --   2.17170935E+02  4.78128825E+01  2.37543341E+00  1.36507441E+01
  34   34   34     Sn   50  --   2.26302059E+02  4.78675753E+01  2.20730210E+00  1.36568380E+01
  35   35   35     Sn   50  --   2.27553433E+02  4.79950586E+01  2.32625055E+00  1.36569589E+01
  36   36   36     Sn   50  --   2.26017725E+02  4.84607554E+01  2.24199051E+00  1.36634770E+01
  37   37   37     Sn   50  --   2.47744793E+02  5.46680925E+01  1.93780161E+00  1.36581056E+01
  38   38   38     Sn   50  --   2.58522413E+02  4.79893477E+01  1.80333774E+00  1.36690170E+01
  39   39   39     Sn   50  --   2.34651983E+02  4.77712262E+01  2.26413086E+00  1.36418074E+01
  40   40   40     Sn   50  --   2.15234778E+02  4.79207847E+01  2.26429759E+00  1.36715990E+01
  41   41   41     Au   79  --   1.72974010E+02  7.93223775E+01 -1.13277127E+00  1.89501232E+01
  42   42   42     Au   79  --   1.87880159E+02  7.56250849E+01 -7.95383175E-01  1.89393402E+01
  43   43   43     Au   79  --   1.93477960E+02  7.40918118E+01 -7.42580082E-01  1.89220481E+01
  44   44   44     Tl   81  --   2.81683021E+02  5.51488366E+02  1.29463531E+00  1.46980471E+01
  45   45   45     Tl   81  --   2.90901618E+02  7.51589358E+01  1.23152040E+00  1.46716989E+01
------------------------------------------------------------------------------------------------
  Sum                            8.62925258E+03  1.88689916E+03 -1.31540556E-09  4.58000000E+02
```

critic2 took 22.3 s, reading the grids included, with 16 threads (AMD EPYC).

| Element | Valence | Mean N | Hirshfeld charge (e) | Bader charge (e) |
| --- | --- | --- | --- | --- |
| K | 9 | 8.828 | +0.172 | +0.881 |
| Tl | 15 | 14.685 | +0.315 | +0.796 |
| Ag | 19 | 18.791 | +0.210 | +0.606 |
| Sn | 14 | 13.658 | +0.342 | +1.434 |
| Au | 19 | 18.937 | +0.063 | -0.181 |
| Cl | 7 | 7.173 | -0.173 | -0.627 |

The nominal charges are oxidation states that were assumed with the composition, and not calculated, so they need not be this structure's. Against them the mean Bader charges are K +0.88 for +1 (88%), Tl +0.80 for +1 (80%), Ag +0.61 for +1 (61%), Sn +1.43 for +2 (72%), Au -0.18 for +1 (the opposite sign) and Cl -0.63 for -1 (63%).

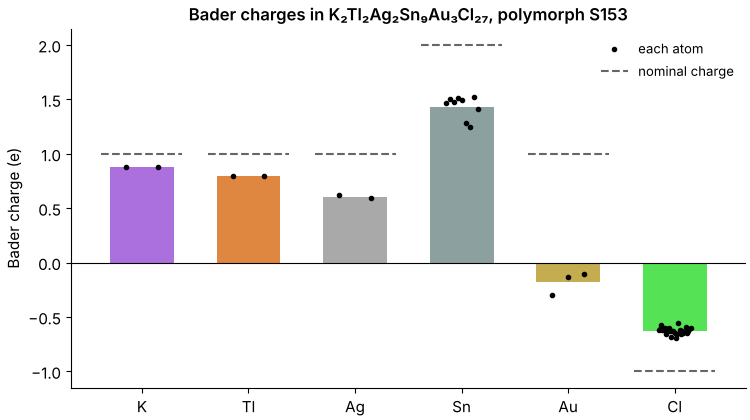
The Bader charge of each atom (dots) and each element's mean (bars), with the assumed nominal charges (dashed).

Neighbours are pairs with no third atom in the sphere that they span, and within 1.2 times either atom's nearest distance, with each distance scaled by the two covalent radii. A contact with under a fifth of the density of the densest one between the same elements is left out, as is one whose line dips twice. Along each pair's straight line the density of all electrons was interpolated, and its least value found. That lies close to the bond critical point of an unbent bond. It is low where closed shells touch, and higher where electrons are shared. Its place divides the distance into two radii.

| Pair | Distance (Å) | In the cell | Least density (e/Å³) | First radius (Å) | Second radius (Å) |
| --- | --- | --- | --- | --- | --- |
| Sn8–Au2 | 2.542 | 1 | 0.527 | 1.25 | 1.30 |
| Sn4–Au3 | 2.563 | 1 | 0.507 | 1.26 | 1.31 |
| Sn5–Au1 | 2.579 | 1 | 0.497 | 1.26 | 1.32 |
| Sn2–Au3 | 2.603 | 1 | 0.476 | 1.28 | 1.33 |
| Sn3–Au1 | 2.607 | 1 | 0.475 | 1.28 | 1.33 |
| Sn1–Au2 | 2.614 | 1 | 0.465 | 1.28 | 1.33 |
| Sn9–Au1 | 2.689 | 1 | 0.406 | 1.32 | 1.37 |
| Sn3–Cl26 | 2.404 | 1 | 0.533 | 1.13 | 1.27 |
| Sn8–Cl18 | 2.412 | 1 | 0.522 | 1.13 | 1.28 |
| Sn4–Cl10 | 2.416 | 1 | 0.518 | 1.14 | 1.28 |
| Sn3–Cl12 | 2.418 | 1 | 0.510 | 1.14 | 1.28 |
| Sn5–Cl9 | 2.421 | 1 | 0.513 | 1.14 | 1.28 |
| Sn2–Cl4 | 2.422 | 1 | 0.515 | 1.14 | 1.28 |
| Sn5–Cl13 | 2.424 | 1 | 0.512 | 1.14 | 1.28 |
| Sn8–Cl14 | 2.426 | 1 | 0.507 | 1.14 | 1.29 |
| Sn4–Cl2 | 2.434 | 1 | 0.495 | 1.14 | 1.29 |
| Sn8–Cl22 | 2.435 | 1 | 0.497 | 1.14 | 1.29 |
| Sn5–Cl5 | 2.439 | 1 | 0.494 | 1.15 | 1.29 |
| Sn1–Cl1 | 2.441 | 1 | 0.492 | 1.15 | 1.29 |
| Sn1–Cl24 | 2.442 | 1 | 0.493 | 1.15 | 1.29 |
| Sn2–Cl27 | 2.442 | 1 | 0.492 | 1.15 | 1.29 |
| Sn1–Cl20 | 2.449 | 1 | 0.487 | 1.15 | 1.30 |
| Sn3–Cl7 | 2.453 | 1 | 0.481 | 1.15 | 1.30 |
| Sn4–Cl6 | 2.454 | 1 | 0.483 | 1.15 | 1.30 |
| Sn9–Cl17 | 2.470 | 1 | 0.470 | 1.16 | 1.31 |
| Sn7–Cl19 | 2.476 | 1 | 0.460 | 1.16 | 1.31 |
| Sn2–Cl23 | 2.481 | 1 | 0.454 | 1.17 | 1.31 |
| Sn9–Cl25 | 2.518 | 1 | 0.425 | 1.18 | 1.33 |
| Sn7–Cl11 | 2.527 | 1 | 0.414 | 1.19 | 1.34 |
| Sn6–Cl16 | 2.533 | 1 | 0.412 | 1.19 | 1.34 |
| Sn6–Cl21 | 2.556 | 1 | 0.394 | 1.20 | 1.35 |
| Sn9–Cl3 | 2.558 | 1 | 0.395 | 1.20 | 1.36 |
| Sn7–Cl15 | 2.566 | 1 | 0.381 | 1.21 | 1.36 |
| Sn6–Cl8 | 2.640 | 1 | 0.332 | 1.24 | 1.40 |
| Au2–Cl8 | 2.560 | 1 | 0.399 | 1.28 | 1.28 |
| Au3–Cl17 | 2.671 | 1 | 0.317 | 1.34 | 1.34 |
| Au1–Cl2 | 2.795 | 1 | 0.246 | 1.40 | 1.40 |
| Ag2–Cl3 | 2.515 | 1 | 0.382 | 1.23 | 1.28 |
| Ag2–Cl23 | 2.525 | 1 | 0.371 | 1.24 | 1.29 |
| Ag1–Cl21 | 2.695 | 1 | 0.261 | 1.32 | 1.37 |
| Ag1–Cl25 | 2.727 | 1 | 0.246 | 1.34 | 1.39 |
| Ag1–Cl27 | 2.756 | 1 | 0.223 | 1.35 | 1.41 |
| Ag1–Cl6 | 2.807 | 1 | 0.206 | 1.38 | 1.43 |
| Ag1–Cl3 | 2.820 | 1 | 0.205 | 1.38 | 1.44 |
| Ag1–Cl16 | 2.833 | 1 | 0.198 | 1.36 | 1.47 |
| Ag2–Cl5 | 2.871 | 1 | 0.179 | 1.41 | 1.46 |
| Ag2–Cl1 | 2.916 | 1 | 0.167 | 1.43 | 1.49 |
| Ag1–Ag2 | 3.100 | 1 | 0.122 | 1.55 | 1.55 |
| Tl2–Cl15 | 3.205 | 1 | 0.115 | 1.60 | 1.60 |
| Tl2–Cl21 | 3.236 | 1 | 0.106 | 1.62 | 1.62 |
| Tl1–Cl6 | 3.252 | 1 | 0.105 | 1.63 | 1.63 |
| Tl1–Cl12 | 3.289 | 1 | 0.100 | 1.64 | 1.64 |
| Tl1–Cl8 | 3.306 | 1 | 0.094 | 1.65 | 1.65 |
| Tl2–Cl5 | 3.324 | 1 | 0.090 | 1.66 | 1.66 |
| Tl1–Cl26 | 3.372 | 1 | 0.085 | 1.69 | 1.69 |
| Tl1–Cl9 | 3.398 | 1 | 0.078 | 1.70 | 1.70 |
| Tl1–Cl1 | 3.401 | 1 | 0.078 | 1.70 | 1.70 |
| Tl2–Cl26 | 3.410 | 1 | 0.077 | 1.71 | 1.71 |
| Tl2–Cl11 | 3.426 | 1 | 0.076 | 1.71 | 1.71 |
| Tl1–Cl10 | 3.444 | 1 | 0.073 | 1.72 | 1.72 |
| Tl1–Cl7 | 3.473 | 1 | 0.070 | 1.74 | 1.74 |
| Tl2–Cl23 | 3.479 | 1 | 0.068 | 1.74 | 1.74 |
| Tl2–Cl20 | 3.523 | 1 | 0.060 | 1.76 | 1.76 |
| Tl2–Cl19 | 3.589 | 1 | 0.057 | 1.79 | 1.79 |
| Tl1–Cl4 | 3.647 | 1 | 0.049 | 1.82 | 1.82 |
| Tl2–Cl9 | 3.844 | 1 | 0.034 | 1.92 | 1.92 |
| K1–Cl11 | 3.059 | 1 | 0.094 | 1.44 | 1.62 |
| K2–Cl22 | 3.125 | 1 | 0.081 | 1.47 | 1.66 |
| K1–Cl24 | 3.147 | 1 | 0.078 | 1.48 | 1.67 |
| K2–Cl19 | 3.155 | 1 | 0.077 | 1.48 | 1.67 |
| K2–Cl20 | 3.172 | 1 | 0.074 | 1.49 | 1.68 |
| K1–Cl8 | 3.207 | 1 | 0.068 | 1.51 | 1.70 |
| K1–Cl18 | 3.270 | 1 | 0.059 | 1.54 | 1.73 |
| K1–Cl21 | 3.317 | 1 | 0.054 | 1.56 | 1.76 |
| K2–Cl14 | 3.327 | 1 | 0.054 | 1.56 | 1.76 |
| K1–Cl27 | 3.338 | 1 | 0.049 | 1.57 | 1.77 |
| K2–Cl13 | 3.365 | 1 | 0.048 | 1.58 | 1.78 |
| K2–Cl24 | 3.394 | 1 | 0.046 | 1.56 | 1.83 |
| K1–Cl7 | 3.428 | 1 | 0.042 | 1.61 | 1.82 |
| K2–Cl17 | 3.449 | 1 | 0.038 | 1.62 | 1.83 |
| K2–Cl7 | 3.512 | 1 | 0.036 | 1.62 | 1.90 |
| Tl1–Sn3 | 3.967 | 1 | 0.044 | 1.94 | 2.02 |

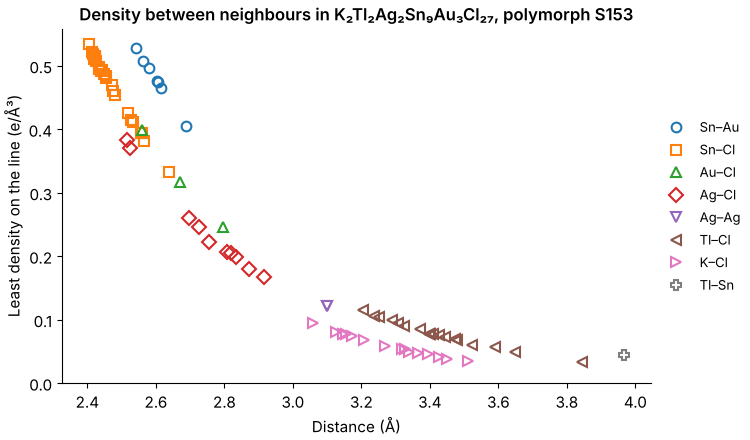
The least electron density on the straight line between each pair of neighbours, against their distance.

This is the density in e/Å³ along the densest contact of each pair of elements, against the share of the way from the first atom to the second.

| Share | Sn–Au, 2.54 Å | Sn–Cl, 2.40 Å | Au–Cl, 2.56 Å | Ag–Cl, 2.51 Å | Ag–Ag, 3.10 Å | Tl–Cl, 3.20 Å | K–Cl, 3.06 Å | Tl–Sn, 3.97 Å |
| --- | --- | --- | --- | --- | --- | --- | --- | --- |
| 0.15 | 24.3 | 26.1 | 28.6 | 18.5 | 13 | 15.2 | 4.2 | 7.64 |
| 0.20 | 11.7 | 14.2 | 11.9 | 11.1 | 5.63 | 5.75 | 2.71 | 2.27 |
| 0.25 | 4.61 | 6.05 | 5.64 | 5.34 | 2.16 | 2.16 | 1.4 | 0.775 |
| 0.30 | 1.92 | 2.49 | 2.62 | 2.38 | 0.88 | 0.898 | 0.652 | 0.312 |
| 0.35 | 0.988 | 1.16 | 1.28 | 1.12 | 0.402 | 0.42 | 0.297 | 0.142 |
| 0.40 | 0.662 | 0.684 | 0.694 | 0.6 | 0.217 | 0.22 | 0.147 | 0.0748 |
| 0.45 | 0.548 | 0.544 | 0.458 | 0.411 | 0.143 | 0.137 | 0.0977 | 0.0495 |
| 0.50 | 0.53 | 0.549 | 0.399 | 0.386 | 0.122 | 0.115 | 0.103 | 0.0447 |
| 0.55 | 0.605 | 0.644 | 0.451 | 0.462 | 0.143 | 0.138 | 0.15 | 0.0522 |
| 0.60 | 0.837 | 0.825 | 0.599 | 0.632 | 0.216 | 0.211 | 0.251 | 0.0722 |
| 0.65 | 1.4 | 1.1 | 0.858 | 0.909 | 0.4 | 0.363 | 0.438 | 0.112 |
| 0.70 | 2.72 | 1.46 | 1.24 | 1.3 | 0.876 | 0.643 | 0.757 | 0.201 |
| 0.75 | 5.74 | 1.83 | 1.69 | 1.75 | 2.16 | 1.1 | 1.25 | 0.46 |
| 0.80 | 12.1 | 2.38 | 2.17 | 2.24 | 5.64 | 1.71 | 1.83 | 1.49 |
| 0.85 | 29.4 | 6.35 | 4.75 | 5.16 | 13.1 | 2.42 | 2.66 | 6.32 |

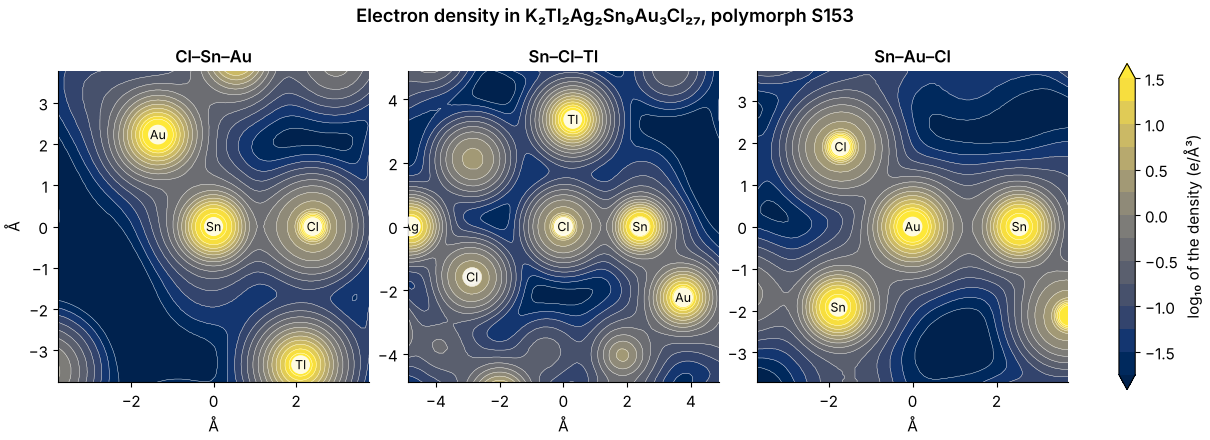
The density of all electrons in planes through Cl–Sn–Au, Sn–Cl–Tl and Sn–Au–Cl, with contours a quarter of a decade apart. Atoms within 0.35 Å of a plane are labelled.

The electron localisation function, ELF, is near 1 where electrons pair, 0.5 in a uniform gas, and near 0 between closed shells. It was found from the smooth valence orbitals on a grid of 60×70×72 points, so it is only qualitative near a nucleus, and means nothing inside the cores. These are its values along the same lines.

| Share | Sn–Au | Sn–Cl | Au–Cl | Ag–Cl | Ag–Ag | Tl–Cl | K–Cl | Tl–Sn |
| --- | --- | --- | --- | --- | --- | --- | --- | --- |
| 0.25 | 0.17 | 0.09 | 0.59 | 0.59 | 0.50 | 0.28 | 0.86 | 0.41 |
| 0.30 | 0.32 | 0.19 | 0.50 | 0.48 | 0.36 | 0.39 | 0.78 | 0.37 |
| 0.35 | 0.41 | 0.26 | 0.36 | 0.30 | 0.24 | 0.37 | 0.49 | 0.25 |
| 0.40 | 0.43 | 0.28 | 0.22 | 0.16 | 0.15 | 0.24 | 0.12 | 0.10 |
| 0.45 | 0.42 | 0.31 | 0.16 | 0.12 | 0.10 | 0.11 | 0.03 | 0.04 |
| 0.50 | 0.37 | 0.47 | 0.20 | 0.21 | 0.08 | 0.08 | 0.07 | 0.03 |
| 0.55 | 0.30 | 0.67 | 0.40 | 0.46 | 0.10 | 0.19 | 0.36 | 0.04 |
| 0.60 | 0.28 | 0.79 | 0.67 | 0.72 | 0.15 | 0.53 | 0.72 | 0.07 |
| 0.65 | 0.36 | 0.83 | 0.82 | 0.84 | 0.23 | 0.77 | 0.84 | 0.11 |
| 0.70 | 0.47 | 0.83 | 0.86 | 0.87 | 0.35 | 0.86 | 0.89 | 0.15 |
| 0.75 | 0.58 | 0.78 | 0.85 | 0.85 | 0.50 | 0.89 | 0.90 | 0.23 |

| Pair | Mean ELF where the density is least |
| --- | --- |
| Sn–Au | 0.38 |
| Sn–Cl | 0.33 |
| Au–Cl | 0.17 |
| Ag–Cl | 0.11 |
| Ag–Ag | 0.08 |
| Tl–Cl | 0.05 |
| K–Cl | 0.02 |
| Tl–Sn | 0.03 |

Its maxima above 0.6 that lie over 0.45 Å from every nucleus mark bonding pairs, lone pairs, or the closed outer shell of an anion or a cation. One this close to a heavy atom can lie inside its core. In a void with almost no density the function is unreliable. Those over 0.5 Å beyond the nearest atom's covalent radius aren't listed. This is the highest beside each site.

| Nearest site | ELF | Fractional position | Distance (Å) | Next nearest | Its distance (Å) |
| --- | --- | --- | --- | --- | --- |
| Cl23 | 0.91 | 0.783 0.843 0.222 | 0.81 | Ag2 | 2.90 |
| Cl17 | 0.91 | 0.833 0.629 0.222 | 0.76 | Sn9 | 2.77 |
| Cl27 | 0.91 | 0.967 0.900 0.472 | 0.75 | Sn2 | 2.71 |
| Cl26 | 0.91 | 0.717 0.814 0.028 | 0.80 | Sn3 | 2.80 |
| Cl4 | 0.90 | 0.483 0.943 0.556 | 0.77 | Sn2 | 2.76 |
| Cl2 | 0.90 | 0.783 0.471 0.792 | 0.79 | Sn4 | 2.68 |
| Cl14 | 0.90 | 0.333 0.543 0.819 | 0.78 | Sn8 | 2.80 |
| Cl6 | 0.90 | 0.867 0.171 0.681 | 0.76 | Sn4 | 2.77 |
| Cl13 | 0.90 | 0.150 0.371 0.181 | 0.75 | Cl3 | 2.70 |
| Cl18 | 0.90 | 0.967 0.629 0.611 | 0.77 | Sn8 | 2.77 |
| Cl22 | 0.90 | 0.950 0.614 0.972 | 0.79 | K2 | 2.37 |
| Cl8 | 0.90 | 0.217 0.057 0.667 | 0.83 | K1 | 2.41 |
| Cl24 | 0.90 | 0.883 0.914 0.819 | 0.80 | Sn1 | 2.79 |
| Cl12 | 0.90 | 0.750 0.729 0.750 | 0.76 | Sn3 | 2.61 |
| Cl25 | 0.90 | 0.600 0.286 0.361 | 0.77 | Cl5 | 2.78 |
| Cl1 | 0.90 | 0.717 0.057 0.014 | 0.80 | Sn1 | 2.72 |
| Cl3 | 0.90 | 0.967 0.257 0.111 | 0.81 | Ag2 | 2.84 |
| Cl9 | 0.90 | 0.300 0.129 0.028 | 0.75 | Sn5 | 2.78 |
| Cl10 | 0.90 | 0.417 0.414 0.681 | 0.78 | Sn4 | 2.73 |
| Cl20 | 0.90 | 0.117 0.000 0.111 | 0.77 | Sn1 | 2.73 |
| Cl7 | 0.90 | 0.300 0.829 0.833 | 0.82 | K1 | 2.65 |
| Cl5 | 0.90 | 0.467 0.100 0.222 | 0.75 | Tl2 | 2.58 |
| Cl16 | 0.90 | 0.033 0.414 0.444 | 0.76 | Sn6 | 2.88 |
| Cl19 | 0.90 | 0.050 0.729 0.375 | 0.79 | Sn7 | 2.76 |
| Cl21 | 0.90 | 0.200 0.014 0.444 | 0.76 | K1 | 2.60 |
| Cl15 | 0.90 | 0.400 0.614 0.181 | 0.80 | Sn7 | 2.82 |
| Cl11 | 0.90 | 0.367 0.714 0.556 | 0.80 | K1 | 2.47 |
| K2 | 0.88 | 0.033 0.714 0.097 | 0.67 | Cl19 | 2.93 |
| K1 | 0.88 | 0.133 0.914 0.639 | 0.68 | Cl24 | 2.83 |
| Sn7 | 0.76 | 0.283 0.457 0.500 | 1.45 | Sn6 | 2.72 |
| Sn6 | 0.73 | 0.417 0.271 0.458 | 1.45 | Cl25 | 2.57 |
| Au2 | 0.64 | 0.133 0.243 0.764 | 0.49 | Cl8 | 2.12 |
| Au1 | 0.63 | 0.617 0.457 0.972 | 0.50 | Cl2 | 2.31 |
| Au3 | 0.63 | 0.783 0.557 0.444 | 0.52 | Cl17 | 2.22 |
| Ag1 | 0.63 | 0.933 0.186 0.375 | 0.53 | Cl3 | 2.33 |
| Ag2 | 0.62 | 0.817 0.129 0.222 | 0.50 | Cl3 | 2.03 |

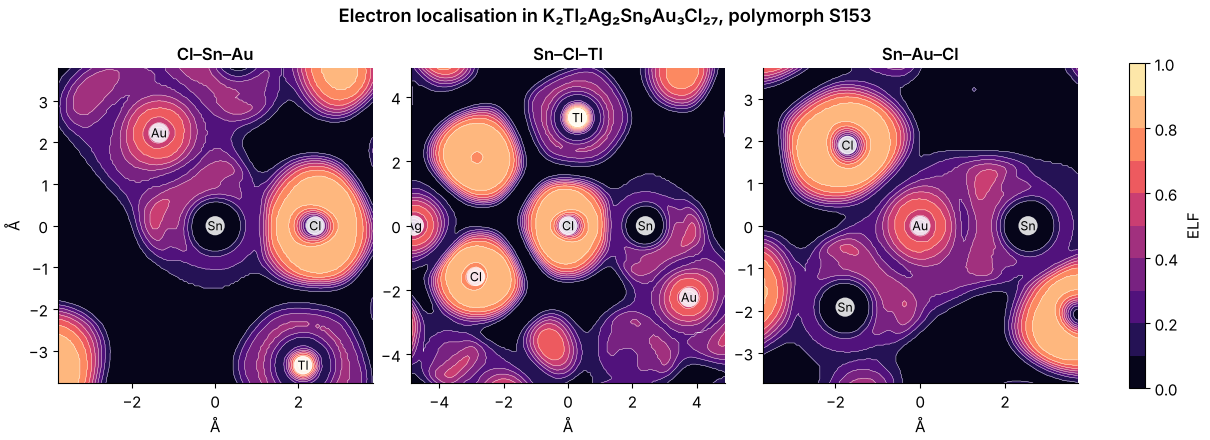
The electron localisation function of the valence electrons in planes through Cl–Sn–Au, Sn–Cl–Tl and Sn–Au–Cl. Atoms within 0.35 Å of a plane are labelled, and values inside their cores mean nothing. Any specks or ragged edges where the density is low are numerical noise.

VASP averages an electron's electrostatic energy in the smooth density over a small sphere round each nucleus. Between atoms of one element, a lower energy tends to bind the core electrons more tightly. It isn't a core level, which also feels exchange and correlation, and the true shape of the atom's own shells inside its sphere. So calculated core levels can split by more or less. These are VASP's values in eV, with the atoms in order of atomic number.

```
 average (electrostatic) potential at core
       1-151.4710       2-151.5213       3-151.6867       4-151.3041       5-151.5482
       6-151.6533       7-151.4585       8-151.5624       9-151.6146      10-151.4829
      11-151.0510      12-151.3950      13-151.4336      14-151.4386      15-151.1518
      16-151.0490      17-151.6453      18-151.4873      19-150.9303      20-151.3726
      21-151.3257      22-151.4734      23-151.4581      24-151.2989      25-151.6308
      26-151.3134      27-151.5102      28 -83.6180      29 -83.6435      30 -95.8531
      31 -96.0458      32 -84.2626      33 -84.3274      34 -84.3106      35 -84.4039
      36 -84.3884      37 -83.9804      38 -83.8106      39 -84.3885      40 -84.3247
      41 -97.2447      42 -96.8112      43 -96.7072      44 -56.2591      45 -56.2690
```

| Site | Energy at the core (eV) | Below the element's mean (eV) | Madelung potential of the Bader charges (V) | Of the nominal charges (V) |
| --- | --- | --- | --- | --- |
| K1 | -83.618 | -0.01 | -7.86 | -11.51 |
| K2 | -83.644 | +0.01 | -7.36 | -10.52 |
| Tl1 | -56.259 | 0.00 | -6.72 | -10.30 |
| Tl2 | -56.269 | 0.00 | -7.38 | -11.43 |
| Ag1 | -95.853 | -0.10 | -6.38 | -10.67 |
| Ag2 | -96.046 | +0.10 | -6.11 | -11.02 |
| Sn1 | -84.263 | +0.02 | -11.39 | -15.16 |
| Sn2 | -84.327 | +0.08 | -12.21 | -16.44 |
| Sn3 | -84.311 | +0.07 | -10.80 | -13.49 |
| Sn4 | -84.404 | +0.16 | -10.06 | -10.96 |
| Sn5 | -84.388 | +0.14 | -10.05 | -11.62 |
| Sn6 | -83.980 | -0.26 | -9.36 | -14.47 |
| Sn7 | -83.811 | -0.43 | -8.75 | -13.19 |
| Sn8 | -84.388 | +0.14 | -10.39 | -11.76 |
| Sn9 | -84.325 | +0.08 | -9.25 | -10.79 |
| Au1 | -97.245 | +0.32 | +6.68 | +3.36 |
| Au2 | -96.811 | -0.11 | +3.36 | -0.86 |
| Au3 | -96.707 | -0.21 | +2.99 | -1.22 |
| Cl1 | -151.471 | +0.05 | +5.19 | +7.72 |
| Cl2 | -151.521 | +0.10 | +6.81 | +13.88 |
| Cl3 | -151.687 | +0.27 | +5.09 | +8.65 |
| Cl4 | -151.304 | -0.11 | +4.34 | +5.18 |
| Cl5 | -151.548 | +0.13 | +5.61 | +7.94 |
| Cl6 | -151.653 | +0.24 | +5.38 | +8.27 |
| Cl7 | -151.458 | +0.04 | +5.24 | +6.40 |
| Cl8 | -151.562 | +0.15 | +4.41 | +8.26 |
| Cl9 | -151.615 | +0.20 | +5.27 | +8.60 |
| Cl10 | -151.483 | +0.07 | +6.80 | +11.26 |
| Cl11 | -151.051 | -0.37 | +5.69 | +8.43 |
| Cl12 | -151.395 | -0.02 | +5.27 | +7.34 |
| Cl13 | -151.434 | +0.02 | +6.05 | +9.24 |
| Cl14 | -151.439 | +0.02 | +6.82 | +10.52 |
| Cl15 | -151.152 | -0.27 | +6.74 | +11.05 |
| Cl16 | -151.049 | -0.37 | +5.69 | +10.50 |
| Cl17 | -151.645 | +0.23 | +3.98 | +8.32 |
| Cl18 | -151.487 | +0.07 | +5.68 | +8.88 |
| Cl19 | -150.930 | -0.49 | +3.93 | +5.27 |
| Cl20 | -151.373 | -0.04 | +4.06 | +4.64 |
| Cl21 | -151.326 | -0.09 | +4.00 | +4.91 |
| Cl22 | -151.473 | +0.06 | +6.15 | +9.36 |
| Cl23 | -151.458 | +0.04 | +3.41 | +4.40 |
| Cl24 | -151.299 | -0.12 | +4.23 | +4.37 |
| Cl25 | -151.631 | +0.21 | +7.03 | +11.56 |
| Cl26 | -151.313 | -0.10 | +3.90 | +4.78 |
| Cl27 | -151.510 | +0.09 | +3.75 | +4.35 |

The Madelung potentials are Ewald sums over point charges at the other nuclei. A higher one binds electrons more tightly, but it leaves out the atom's own charge and the shapes of its neighbours, so it need not follow small shifts. Their energy, E = ½ Σ qV, is -2.85 eV per atom with the Bader charges and -5.71 with the nominal ones.

## Thermal expansion and heat capacity of polymorph S153

The phonons here are calculated in the learned interatomic potential that was used for the structure search.

A harmonic crystal doesn't expand. A real one does because its frequencies change with strain, so that straining it can lower the phonons' free energy at the cost of some elastic energy. Two routes are taken. The first expands to first order about the static structure, which gives every direction. The second finds the least of the free energy over several volumes, which also gives the bulk modulus against temperature, but it keeps the static shape of the cell at each volume. Neither includes the change of frequency that the phonons' own amplitudes bring.

### Polymorph S153

The structure (P1, 45 atoms) was taken from DFT and relaxed again in the learned potential, since phonons need a structure at rest in the forces that are used. Its volume went from 28.416 to 28.548 Å³ per atom, a change of 0.5%, and the furthest that an atom moved within the cell was 0.552 Å. The conventional cell is then a = 9.823, b = 11.412 and c = 12.020 Å, with α = 78.8°, β = 83.5° and γ = 77.1°.

The force constants come from moving each of the 45 atoms of the primitive cell by ±0.02 Å along three axes, in a supercell of 1485 atoms whose shortest repeat is 36.3 Å. On a mesh of 8×8×6 wave vectors, which avoids Γ, the frequencies reach 10.53 THz and average 3.87 THz. The lowest is 0.09 THz, so none is imaginary.

The mesh's modes are spread as follows, per atom of the crystal. Each mode is divided among the elements by their shares of its kinetic energy.

| Frequency (THz) | All | Cl | K | Ag | Sn | Au | Tl |
| --- | --- | --- | --- | --- | --- | --- | --- |
| 0.00 to 0.35 | 0.0174 | 0.0050 | 0.0004 | 0.0013 | 0.0047 | 0.0028 | 0.0031 |
| 0.35 to 0.70 | 0.1682 | 0.0450 | 0.0029 | 0.0173 | 0.0329 | 0.0260 | 0.0442 |
| 0.70 to 1.05 | 0.2447 | 0.0621 | 0.0051 | 0.0280 | 0.0496 | 0.0559 | 0.0439 |
| 1.05 to 1.40 | 0.2186 | 0.0773 | 0.0088 | 0.0200 | 0.0637 | 0.0274 | 0.0214 |
| 1.40 to 1.75 | 0.2002 | 0.0838 | 0.0123 | 0.0168 | 0.0616 | 0.0168 | 0.0089 |
| 1.75 to 2.11 | 0.2131 | 0.1049 | 0.0226 | 0.0139 | 0.0557 | 0.0110 | 0.0050 |
| 2.11 to 2.46 | 0.1799 | 0.1119 | 0.0118 | 0.0098 | 0.0363 | 0.0071 | 0.0031 |
| 2.46 to 2.81 | 0.1648 | 0.1153 | 0.0141 | 0.0048 | 0.0237 | 0.0052 | 0.0017 |
| 2.81 to 3.16 | 0.1312 | 0.0935 | 0.0140 | 0.0029 | 0.0167 | 0.0035 | 0.0006 |
| 3.16 to 3.51 | 0.1361 | 0.0944 | 0.0174 | 0.0018 | 0.0169 | 0.0050 | 0.0005 |
| 3.51 to 3.86 | 0.1455 | 0.1169 | 0.0050 | 0.0024 | 0.0141 | 0.0068 | 0.0003 |
| 3.86 to 4.21 | 0.1693 | 0.1412 | 0.0060 | 0.0017 | 0.0157 | 0.0045 | 0.0003 |
| 4.21 to 4.56 | 0.0777 | 0.0594 | 0.0074 | 0.0007 | 0.0074 | 0.0026 | 0.0001 |
| 4.56 to 4.91 | 0.0889 | 0.0656 | 0.0041 | 0.0023 | 0.0139 | 0.0029 | 0.0000 |
| 4.91 to 5.26 | 0.0898 | 0.0608 | 0.0009 | 0.0012 | 0.0231 | 0.0039 | 0.0000 |
| 5.26 to 5.61 | 0.0764 | 0.0467 | 0.0001 | 0.0015 | 0.0192 | 0.0087 | 0.0000 |
| 5.61 to 5.97 | 0.0560 | 0.0370 | 0.0000 | 0.0004 | 0.0112 | 0.0073 | 0.0000 |
| 5.97 to 6.32 | 0.0081 | 0.0066 | 0.0000 | 0.0000 | 0.0013 | 0.0002 | 0.0000 |
| 6.32 to 6.67 | 0.0363 | 0.0278 | 0.0001 | 0.0053 | 0.0030 | 0.0003 | 0.0000 |
| 6.67 to 7.02 | 0.0337 | 0.0274 | 0.0000 | 0.0004 | 0.0058 | 0.0000 | 0.0000 |
| 7.02 to 7.37 | 0.0108 | 0.0087 | 0.0000 | 0.0001 | 0.0020 | 0.0000 | 0.0000 |
| 7.37 to 7.72 | 0.0377 | 0.0300 | 0.0000 | 0.0003 | 0.0074 | 0.0000 | 0.0000 |
| 7.72 to 8.07 | 0.0289 | 0.0229 | 0.0000 | 0.0001 | 0.0058 | 0.0000 | 0.0000 |
| 8.07 to 8.42 | 0.0381 | 0.0300 | 0.0000 | 0.0001 | 0.0078 | 0.0002 | 0.0000 |
| 8.42 to 8.77 | 0.0727 | 0.0569 | 0.0000 | 0.0001 | 0.0156 | 0.0001 | 0.0000 |
| 8.77 to 9.12 | 0.0892 | 0.0692 | 0.0001 | 0.0000 | 0.0197 | 0.0002 | 0.0000 |
| 9.12 to 9.47 | 0.1088 | 0.0833 | 0.0001 | 0.0000 | 0.0250 | 0.0004 | 0.0000 |
| 9.47 to 9.82 | 0.0715 | 0.0535 | 0.0000 | 0.0000 | 0.0175 | 0.0005 | 0.0000 |
| 9.82 to 10.18 | 0.0215 | 0.0156 | 0.0000 | 0.0000 | 0.0057 | 0.0002 | 0.0000 |
| 10.18 to 10.53 | 0.0648 | 0.0475 | 0.0000 | 0.0000 | 0.0171 | 0.0002 | 0.0000 |

#### Heat capacity and entropy

With x = hν/kT, a mode adds k·x²eˣ/(eˣ − 1)² to the heat capacity, k[x/(eˣ − 1) − ln(1 − e⁻ˣ)] to the entropy, and hν/2 + kT ln(1 − e⁻ˣ) to the free energy. These are averaged over the mesh, and given per atom. The mean square frequency is 23.20 THz², which corresponds to a Debye temperature of (h/k)·√(5⟨ν²⟩/3) = 298 K.

| T (K) | Free energy (meV) | Energy (meV) | Entropy (k) | Cv (k) | Cv (J/(g K)) |
| --- | --- | --- | --- | --- | --- |
| 0 | 24.00 | 24.00 | 0.0000 | 0.0000 | 0.0000 |
| 30 | 23.36 | 25.09 | 0.6692 | 0.9550 | 0.1076 |
| 40 | 22.64 | 26.04 | 0.9854 | 1.2480 | 0.1407 |
| 50 | 21.66 | 27.22 | 1.2906 | 1.4885 | 0.1678 |
| 75 | 18.12 | 30.93 | 1.9832 | 1.9251 | 0.2170 |
| 100 | 13.19 | 35.41 | 2.5792 | 2.2141 | 0.2496 |
| 125 | 7.06 | 40.41 | 3.0959 | 2.4117 | 0.2719 |
| 150 | −0.11 | 45.76 | 3.5485 | 2.5490 | 0.2873 |
| 200 | −17.09 | 57.14 | 4.3073 | 2.7166 | 0.3062 |
| 250 | −37.02 | 69.06 | 4.9243 | 2.8081 | 0.3165 |
| 300 | −59.38 | 81.29 | 5.4414 | 2.8623 | 0.3227 |
| 350 | −83.81 | 93.70 | 5.8854 | 2.8968 | 0.3265 |
| 400 | −110.02 | 106.24 | 6.2738 | 2.9199 | 0.3291 |
| 450 | −137.81 | 118.85 | 6.6187 | 2.9361 | 0.3310 |
| 500 | −167.01 | 131.53 | 6.9287 | 2.9478 | 0.3323 |
| 600 | −229.10 | 157.01 | 7.4677 | 2.9634 | 0.3340 |
| 700 | −295.48 | 182.59 | 7.9253 | 2.9729 | 0.3351 |
| 800 | −365.52 | 208.23 | 8.3227 | 2.9791 | 0.3358 |
| 900 | −438.78 | 233.93 | 8.6738 | 2.9834 | 0.3363 |
| 1000 | −514.91 | 259.65 | 8.9883 | 2.9865 | 0.3367 |

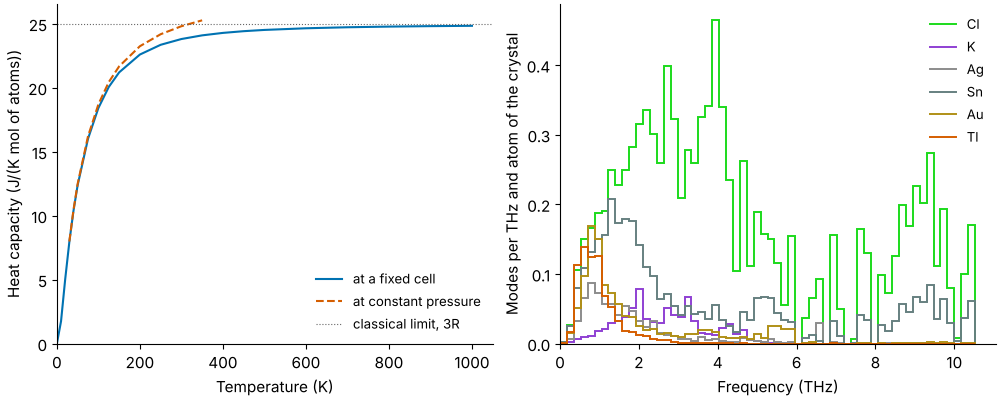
The lattice's heat capacity in S153 (left), and the density of the phonons from which it comes, divided among the elements by their shares of each mode's kinetic energy (right). The curve at constant pressure ends before the strain from warming passes 1.7% in the mean or 3% in one direction.

#### Stiffness

The cell was strained by ±0.6% in each of the six Voigt directions, with shears as engineering strains, and its atoms were relaxed each time. x, y and z are the Cartesian axes in which the conventional cell's unit vectors are a = (1.000, 0.004, 0.008), b = (0.220, 0.975, 0.007), c = (0.104, 0.169, 0.980). Stresses are in GPa, and positive in tension.

| Strain | xx | yy | zz | yz | xz | xy | Energy (meV/atom) | Largest shift (Å) |
| --- | --- | --- | --- | --- | --- | --- | --- | --- |
| +xx | 0.109 | 0.061 | 0.060 | 0.003 | 0.005 | 0.009 | 0.061 | 0.033 |
| −xx | −0.116 | −0.065 | −0.063 | −0.003 | −0.005 | −0.009 | 0.064 | 0.034 |
| +yy | 0.061 | 0.156 | 0.064 | −0.003 | −0.007 | 0.015 | 0.084 | 0.036 |
| −yy | −0.065 | −0.166 | −0.067 | 0.005 | 0.007 | −0.016 | 0.090 | 0.043 |
| +zz | 0.058 | 0.062 | 0.102 | 0.000 | 0.002 | −0.004 | 0.056 | 0.033 |
| −zz | −0.061 | −0.066 | −0.112 | 0.000 | −0.001 | 0.005 | 0.062 | 0.035 |
| +yz | 0.002 | −0.006 | 0.000 | 0.044 | −0.014 | −0.006 | 0.026 | 0.022 |
| −yz | −0.003 | 0.003 | −0.001 | −0.043 | 0.013 | 0.005 | 0.023 | 0.022 |
| +xz | 0.004 | −0.007 | −0.001 | −0.013 | 0.034 | 0.000 | 0.020 | 0.033 |
| −xz | −0.006 | 0.007 | −0.001 | 0.013 | −0.034 | −0.001 | 0.021 | 0.036 |
| +xy | 0.008 | 0.015 | −0.006 | −0.006 | 0.000 | 0.034 | 0.018 | 0.023 |
| −xy | −0.009 | −0.015 | 0.006 | 0.005 | 0.000 | −0.035 | 0.021 | 0.023 |

Each column of the stiffness is the difference between two such stresses over 0.012. So C₁₁ = (0.109 − (−0.116))/0.012 = 18.7 GPa. Making the matrix symmetric and giving it the relaxed structure's symmetry changes no entry by more than 0.2 GPa.

| C (GPa) | xx | yy | zz | yz | xz | xy |
| --- | --- | --- | --- | --- | --- | --- |
| xx | 18.7 | 10.5 | 10.1 | 0.5 | 0.8 | 1.5 |
| yy | 10.5 | 26.8 | 10.8 | −0.7 | −1.2 | 2.6 |
| zz | 10.1 | 10.8 | 17.8 | 0.1 | 0.1 | −0.9 |
| yz | 0.5 | −0.7 | 0.1 | 7.2 | −2.2 | −0.9 |
| xz | 0.8 | −1.2 | 0.1 | −2.2 | 5.6 | 0.0 |
| xy | 1.5 | 2.6 | −0.9 | −0.9 | 0.0 | 5.7 |

Its least eigenvalue is 3.6 GPa, so it resists every strain. Its inverse is the compliance S, and one over the sum of S's upper left nine entries is the static bulk modulus under even pressure, 13.4 GPa.

#### Grüneisen parameters

The force constants were calculated again in each of the twelve strained cells. A mode with eigenvector e and angular frequency ω then has γᵢ = −⟨e|∂D/∂εᵢ|e⟩/(2ω²) = −∂ln ω/∂εᵢ, where D is the dynamical matrix, and its volume parameter is the mean of γ along x, y and z. The optical modes at Γ are these. Modes within 0.005 THz share their mean. No separate long-range electric term is added to the phonons, so the splitting of longitudinal from transverse optical modes is missing at Γ and rough near it.

| Mode | THz | Mostly | γ xx | γ yy | γ zz | γ volume |
| --- | --- | --- | --- | --- | --- | --- |
| 4 | 0.49 | Tl 46% | 1.42 | 3.73 | −0.54 | 1.54 |
| 5 | 0.55 | Cl 33% | 6.64 | 0.82 | 5.95 | 4.47 |
| 6 | 0.55 | Cl 35% | 2.25 | 2.61 | 1.92 | 2.26 |
| 7 | 0.64 | Cl 26% | 3.37 | 2.44 | 0.76 | 2.19 |
| 8 | 0.67 | Tl 35% | 2.24 | 4.29 | 1.30 | 2.61 |
| 9 | 0.69 | Tl 44% | 3.94 | 3.75 | −0.73 | 2.32 |
| 10 | 0.74 | Tl 33% | 3.13 | 3.58 | 2.84 | 3.18 |
| 11 | 0.76 | Sn 31% | 0.93 | 0.31 | 1.60 | 0.94 |
| 12 | 0.80 | Tl 36% | 3.38 | 2.43 | 2.26 | 2.69 |
| 13 | 0.82 | Au 28% | 2.85 | 2.50 | 0.60 | 1.98 |
| 14 | 0.84 | Au 32% | 3.04 | 1.50 | 2.33 | 2.29 |
| 15 | 0.91 | Au 31% | 0.90 | 1.30 | 1.60 | 1.27 |
| 16 | 0.92 | Tl 32% | 2.29 | 1.61 | 1.06 | 1.65 |
| 17 | 0.94 | Au 36% | 4.34 | 2.12 | 1.34 | 2.60 |
| 18 | 0.99 | Cl 33% | 1.94 | 1.06 | 2.73 | 1.91 |
| 19 | 1.04 | Cl 30% | 2.23 | 3.12 | 2.33 | 2.56 |
| 20 | 1.05 | Cl 27% | 1.57 | −0.44 | 1.04 | 0.73 |
| 21 | 1.11 | Cl 32% | 0.09 | 0.25 | 1.31 | 0.55 |
| 22 | 1.13 | Cl 33% | 1.47 | 1.38 | 0.64 | 1.16 |
| 23 | 1.16 | Sn 34% | 2.12 | 1.10 | 1.13 | 1.45 |
| 24 | 1.19 | Cl 37% | 1.55 | 1.24 | 1.67 | 1.49 |
| 25 | 1.26 | Cl 27% | 1.29 | 1.48 | 1.54 | 1.43 |
| 26 | 1.28 | Cl 39% | 2.64 | 2.09 | 1.59 | 2.10 |
| 27 | 1.33 | Cl 38% | 2.01 | 1.51 | 3.09 | 2.20 |
| 28 | 1.36 | Sn 38% | 2.48 | 1.27 | 1.82 | 1.86 |
| 29 | 1.41 | Sn 42% | 2.48 | 1.77 | 1.77 | 2.01 |
| 30 | 1.43 | Cl 38% | 1.62 | 1.15 | 1.49 | 1.42 |
| 31 | 1.44 | Cl 32% | 1.71 | 1.08 | 0.62 | 1.14 |
| 32 | 1.49 | Cl 53% | 1.60 | 0.66 | 0.63 | 0.96 |
| 33 | 1.51 | Cl 50% | 1.83 | 0.86 | 2.91 | 1.87 |
| 34 | 1.58 | Cl 43% | 1.92 | 1.59 | 3.36 | 2.29 |
| 35 | 1.59 | Cl 44% | 1.51 | 0.92 | 0.77 | 1.07 |
| 36 | 1.68 | Sn 41% | 1.57 | 2.25 | 2.02 | 1.94 |
| 37 | 1.71 | Cl 44% | 1.04 | 0.97 | 1.84 | 1.28 |
| 38 | 1.72 | Cl 48% | 1.98 | 1.45 | 1.13 | 1.52 |
| 39 | 1.77 | Cl 53% | 1.37 | 1.14 | 1.44 | 1.31 |
| 40 | 1.79 | Cl 50% | 1.06 | 0.61 | 1.74 | 1.14 |
| 41 | 1.82 | Cl 39% | 0.96 | 0.68 | 1.12 | 0.92 |
| 42 | 1.88 | Cl 39% | 1.26 | 0.56 | 1.36 | 1.06 |
| 43 | 1.89 | Cl 54% | 1.24 | 1.05 | 2.36 | 1.55 |
| 44 | 1.95 | Cl 46% | 1.56 | 1.43 | 1.82 | 1.60 |
| 45 | 1.96 | Cl 48% | 0.80 | −0.64 | 1.12 | 0.42 |
| 46 | 1.98 | Cl 48% | 1.59 | 0.11 | 2.51 | 1.40 |
| 47 | 2.00 | Cl 47% | 1.00 | 0.67 | 1.15 | 0.94 |
| 48 | 2.05 | Cl 51% | 1.06 | 0.60 | 2.14 | 1.27 |
| 49 | 2.16 | Cl 65% | 0.27 | 1.12 | 0.89 | 0.76 |
| 50 | 2.17 | Cl 72% | 1.17 | 1.50 | 1.82 | 1.50 |
| 51 | 2.21 | Cl 71% | 0.89 | 2.00 | 0.94 | 1.28 |
| 52 | 2.25 | Cl 59% | 1.28 | 1.24 | 1.59 | 1.37 |
| 53 | 2.30 | Cl 57% | 1.09 | 1.27 | 0.73 | 1.03 |
| 54 | 2.40 | Cl 67% | 1.09 | 1.39 | 1.23 | 1.23 |
| 55 | 2.42 | Cl 60% | 1.31 | 1.36 | 1.56 | 1.41 |
| 56 | 2.45 | Cl 55% | 0.56 | 0.81 | 1.18 | 0.85 |
| 57 | 2.50 | Cl 59% | 0.93 | 0.57 | 1.20 | 0.90 |
| 58 | 2.54 | Cl 75% | 0.90 | 1.95 | 1.08 | 1.31 |
| 59 | 2.62 | Cl 77% | 0.89 | 1.28 | 0.26 | 0.81 |
| 60 | 2.69 | Cl 68% | 1.04 | 1.68 | 1.50 | 1.41 |
| 61 | 2.71 | Cl 67% | 0.94 | 1.09 | 0.95 | 0.99 |
| 62 | 2.73 | Cl 74% | 0.66 | 0.72 | 1.30 | 0.90 |
| 63 | 2.82 | Cl 81% | 1.73 | 1.44 | 1.33 | 1.50 |
| 64 | 2.84 | Cl 77% | 1.52 | 1.67 | 1.31 | 1.50 |
| 65 | 2.84 | Cl 79% | 1.31 | 1.84 | 1.40 | 1.52 |
| 66 | 2.90 | Cl 64% | 1.19 | 1.73 | 1.59 | 1.50 |
| 67 | 2.93 | Cl 72% | 0.79 | 2.14 | 1.01 | 1.31 |
| 68 | 3.00 | Cl 63% | 0.94 | 1.50 | 1.03 | 1.16 |
| 69 | 3.07 | Cl 62% | 0.92 | 1.54 | 1.19 | 1.22 |
| 70 | 3.18 | Cl 72% | 0.76 | 1.38 | 1.40 | 1.18 |
| 71 | 3.21 | Cl 56% | 1.23 | 2.94 | 0.43 | 1.53 |
| 72 | 3.25 | Cl 80% | 0.95 | 0.98 | 1.07 | 1.00 |
| 73 | 3.30 | Cl 60% | 0.71 | 1.30 | 1.12 | 1.04 |
| 74 | 3.40 | Cl 71% | 0.25 | 0.71 | 1.04 | 0.67 |
| 75 | 3.45 | Cl 79% | 0.83 | 0.86 | 0.84 | 0.84 |
| 76 | 3.53 | Cl 76% | 0.84 | 0.89 | 0.67 | 0.80 |
| 77 | 3.60 | Cl 77% | 0.57 | 0.50 | 0.70 | 0.59 |
| 78 | 3.62 | Cl 79% | 0.66 | 1.13 | 0.52 | 0.77 |
| 79 | 3.66 | Cl 81% | 0.70 | 0.98 | 0.39 | 0.69 |
| 80 | 3.72 | Cl 81% | 0.71 | 0.73 | 0.62 | 0.69 |
| 81 | 3.76 | Cl 80% | 0.84 | 0.62 | 0.93 | 0.80 |
| 82 | 3.82 | Cl 86% | 0.92 | 1.07 | 1.09 | 1.03 |
| 83 | 3.86 | Cl 81% | 0.82 | 0.98 | 1.04 | 0.95 |
| 84 | 3.92 | Cl 84% | 0.73 | 0.98 | 1.13 | 0.95 |
| 85 | 3.98 | Cl 85% | 0.65 | 0.45 | 1.26 | 0.79 |
| 86 | 4.01 | Cl 82% | 0.48 | 0.81 | 0.81 | 0.70 |
| 87 | 4.01 | Cl 86% | 0.63 | 1.05 | 1.38 | 1.02 |
| 88 | 4.07 | Cl 84% | 0.98 | 1.70 | 0.89 | 1.19 |
| 89 | 4.15 | Cl 89% | 1.00 | 0.97 | 0.84 | 0.94 |
| 90 | 4.19 | Cl 76% | 0.90 | 1.54 | 1.32 | 1.25 |
| 91 | 4.24 | Cl 73% | 0.55 | 0.64 | 0.89 | 0.70 |
| 92 | 4.36 | Cl 88% | 0.64 | 0.77 | 0.80 | 0.74 |
| 93 | 4.47 | Cl 68% | 0.62 | 0.62 | 0.74 | 0.66 |
| 94 | 4.58 | Cl 81% | 0.09 | −0.01 | −0.40 | −0.11 |
| 95 | 4.66 | Cl 71% | 0.62 | 0.27 | 0.50 | 0.46 |
| 96 | 4.69 | Cl 76% | 1.04 | 1.51 | 1.44 | 1.33 |
| 97 | 4.81 | Cl 68% | 0.70 | 0.45 | 0.56 | 0.57 |
| 98 | 4.92 | Cl 66% | 0.32 | 0.65 | −0.06 | 0.30 |
| 99 | 5.00 | Cl 69% | 0.70 | 1.66 | 0.63 | 1.00 |
| 100 | 5.13 | Cl 73% | 1.23 | 1.69 | 1.13 | 1.35 |
| 101 | 5.15 | Cl 63% | 0.24 | 0.48 | 0.45 | 0.39 |
| 102 | 5.32 | Cl 71% | 0.24 | −0.38 | 0.28 | 0.05 |
| 103 | 5.34 | Cl 49% | 0.46 | 0.88 | 0.56 | 0.63 |
| 104 | 5.54 | Cl 71% | 0.42 | 0.36 | 0.32 | 0.37 |
| 105 | 5.61 | Cl 43% | 0.38 | 0.29 | 0.51 | 0.39 |
| 106 | 5.76 | Cl 57% | 0.17 | 0.09 | 0.19 | 0.15 |
| 107 | 5.88 | Cl 86% | 0.60 | 1.08 | 0.67 | 0.79 |
| 108 | 6.32 | Cl 81% | 0.13 | 0.48 | 0.51 | 0.37 |
| 109 | 6.62 | Cl 73% | 0.99 | 1.49 | 0.87 | 1.12 |
| 110 | 6.89 | Cl 81% | 0.12 | 0.38 | −0.14 | 0.12 |
| 111 | 6.96 | Cl 82% | 0.19 | 0.68 | 0.16 | 0.34 |
| 112 | 7.51 | Cl 80% | −0.22 | 0.03 | −0.06 | −0.09 |
| 113 | 7.66 | Cl 79% | −0.01 | 0.66 | 0.09 | 0.25 |
| 114 | 7.81 | Cl 79% | −0.08 | 0.41 | −0.04 | 0.10 |
| 115 | 8.14 | Cl 78% | −0.72 | −0.67 | −0.81 | −0.73 |
| 116 | 8.38 | Cl 80% | 0.38 | 0.64 | 0.53 | 0.52 |
| 117 | 8.49 | Cl 79% | −0.05 | 0.09 | 0.28 | 0.10 |
| 118 | 8.68 | Cl 78% | −0.18 | 0.12 | 0.08 | 0.01 |
| 119 | 8.73 | Cl 76% | 0.09 | 0.70 | −0.18 | 0.20 |
| 120 | 8.81 | Cl 78% | −0.08 | 0.28 | −0.10 | 0.03 |
| 121 | 8.86 | Cl 80% | 0.02 | 0.41 | 0.06 | 0.16 |
| 122 | 9.00 | Cl 77% | −0.10 | 0.07 | −0.06 | −0.03 |
| 123 | 9.02 | Cl 77% | −0.01 | 0.33 | −0.12 | 0.07 |
| 124 | 9.14 | Cl 74% | 0.28 | 0.29 | 0.25 | 0.27 |
| 125 | 9.23 | Cl 78% | −0.02 | 0.19 | −0.48 | −0.10 |
| 126 | 9.33 | Cl 76% | −0.03 | 0.22 | −0.30 | −0.04 |
| 127 | 9.36 | Cl 75% | −0.02 | 0.16 | 0.11 | 0.08 |
| 128 | 9.38 | Cl 75% | 0.08 | 0.05 | −0.01 | 0.04 |
| 129 | 9.50 | Cl 76% | 0.07 | 0.26 | −0.24 | 0.03 |
| 130 | 9.62 | Cl 76% | 0.03 | 0.25 | −0.37 | −0.03 |
| 131 | 9.69 | Cl 76% | 0.26 | 0.39 | 0.02 | 0.23 |
| 132 | 9.76 | Cl 72% | −0.05 | 0.05 | −0.08 | −0.03 |
| 133 | 10.15 | Cl 73% | 0.04 | 0.17 | 0.06 | 0.09 |
| 134 | 10.36 | Cl 73% | 0.14 | 0.16 | 0.11 | 0.14 |
| 135 | 10.45 | Cl 74% | 0.05 | 0.19 | −0.15 | 0.03 |

Over the whole mesh, with the branches numbered by frequency at each wave vector:

| Branch | Range (THz) | Mean γ | Its standard deviation | Heat capacity at 300 K (k) | Mostly |
| --- | --- | --- | --- | --- | --- |
| 1 | 0.09 to 0.43 | 2.60 | 1.85 | 0.989 | Cl 29% |
| 2 | 0.12 to 0.48 | 2.33 | 1.38 | 1.000 | Cl 27% |
| 3 | 0.21 to 0.51 | 2.61 | 1.62 | 1.000 | Tl 29% |
| 4 | 0.46 to 0.55 | 2.71 | 1.27 | 0.999 | Tl 32% |
| 5 | 0.51 to 0.60 | 2.84 | 1.11 | 0.999 | Cl 28% |
| 6 | 0.54 to 0.64 | 2.71 | 1.06 | 0.999 | Cl 28% |
| 7 | 0.60 to 0.68 | 2.27 | 0.86 | 0.999 | Cl 25% |
| 8 | 0.64 to 0.71 | 2.49 | 0.77 | 0.999 | Tl 26% |
| 9 | 0.68 to 0.74 | 2.12 | 0.73 | 0.999 | Cl 25% |
| 10 | 0.71 to 0.76 | 2.27 | 0.74 | 0.999 | Cl 25% |
| 11 | 0.74 to 0.81 | 2.12 | 0.68 | 0.999 | Cl 26% |
| 12 | 0.78 to 0.84 | 1.95 | 0.62 | 0.999 | Au 25% |
| 13 | 0.81 to 0.87 | 1.88 | 0.60 | 0.999 | Au 29% |
| 14 | 0.84 to 0.90 | 1.77 | 0.57 | 0.998 | Au 29% |
| 15 | 0.87 to 0.94 | 1.78 | 0.50 | 0.998 | Au 27% |
| 16 | 0.90 to 0.96 | 1.87 | 0.49 | 0.998 | Cl 24% |
| 17 | 0.93 to 0.98 | 2.00 | 0.50 | 0.998 | Cl 28% |
| 18 | 0.96 to 1.02 | 1.90 | 0.51 | 0.998 | Cl 28% |
| 19 | 0.98 to 1.05 | 1.76 | 0.53 | 0.998 | Cl 30% |
| 20 | 1.02 to 1.10 | 1.42 | 0.47 | 0.998 | Cl 31% |
| 21 | 1.07 to 1.13 | 1.43 | 0.45 | 0.997 | Cl 30% |
| 22 | 1.09 to 1.18 | 1.68 | 0.47 | 0.997 | Cl 33% |
| 23 | 1.13 to 1.22 | 1.58 | 0.41 | 0.997 | Cl 35% |
| 24 | 1.18 to 1.25 | 1.70 | 0.37 | 0.997 | Cl 36% |
| 25 | 1.21 to 1.28 | 1.84 | 0.45 | 0.997 | Cl 37% |
| 26 | 1.25 to 1.32 | 1.88 | 0.34 | 0.996 | Cl 37% |
| 27 | 1.28 to 1.36 | 1.88 | 0.36 | 0.996 | Cl 39% |
| 28 | 1.32 to 1.39 | 1.83 | 0.29 | 0.996 | Cl 37% |
| 29 | 1.36 to 1.41 | 1.69 | 0.32 | 0.996 | Cl 36% |
| 30 | 1.39 to 1.45 | 1.71 | 0.28 | 0.996 | Cl 37% |
| 31 | 1.41 to 1.48 | 1.56 | 0.31 | 0.996 | Cl 38% |
| 32 | 1.46 to 1.52 | 1.55 | 0.32 | 0.995 | Cl 42% |
| 33 | 1.50 to 1.56 | 1.54 | 0.36 | 0.995 | Cl 42% |
| 34 | 1.54 to 1.61 | 1.32 | 0.41 | 0.995 | Cl 44% |
| 35 | 1.59 to 1.66 | 1.45 | 0.34 | 0.994 | Cl 45% |
| 36 | 1.62 to 1.69 | 1.31 | 0.35 | 0.994 | Cl 43% |
| 37 | 1.66 to 1.72 | 1.27 | 0.26 | 0.994 | Cl 43% |
| 38 | 1.69 to 1.76 | 1.30 | 0.26 | 0.994 | Cl 42% |
| 39 | 1.73 to 1.79 | 1.24 | 0.28 | 0.993 | Cl 42% |
| 40 | 1.77 to 1.83 | 1.07 | 0.25 | 0.993 | Cl 44% |
| 41 | 1.82 to 1.86 | 0.98 | 0.24 | 0.993 | Cl 46% |
| 42 | 1.84 to 1.90 | 1.08 | 0.36 | 0.993 | Cl 47% |
| 43 | 1.87 to 1.95 | 1.19 | 0.29 | 0.992 | Cl 49% |
| 44 | 1.92 to 1.98 | 1.20 | 0.32 | 0.992 | Cl 49% |
| 45 | 1.95 to 2.02 | 1.30 | 0.28 | 0.992 | Cl 52% |
| 46 | 1.98 to 2.05 | 1.25 | 0.22 | 0.991 | Cl 49% |
| 47 | 2.01 to 2.09 | 1.16 | 0.28 | 0.991 | Cl 54% |
| 48 | 2.05 to 2.13 | 1.19 | 0.28 | 0.991 | Cl 58% |
| 49 | 2.10 to 2.17 | 1.26 | 0.26 | 0.990 | Cl 61% |
| 50 | 2.15 to 2.21 | 1.39 | 0.18 | 0.990 | Cl 63% |
| 51 | 2.20 to 2.26 | 1.28 | 0.20 | 0.990 | Cl 66% |
| 52 | 2.23 to 2.29 | 1.36 | 0.26 | 0.989 | Cl 62% |
| 53 | 2.27 to 2.34 | 1.13 | 0.31 | 0.989 | Cl 61% |
| 54 | 2.30 to 2.40 | 0.97 | 0.26 | 0.988 | Cl 61% |
| 55 | 2.35 to 2.42 | 1.05 | 0.25 | 0.988 | Cl 59% |
| 56 | 2.39 to 2.47 | 1.05 | 0.19 | 0.987 | Cl 65% |
| 57 | 2.44 to 2.55 | 1.14 | 0.16 | 0.987 | Cl 66% |
| 58 | 2.53 to 2.60 | 1.15 | 0.13 | 0.986 | Cl 68% |
| 59 | 2.57 to 2.65 | 1.10 | 0.16 | 0.986 | Cl 67% |
| 60 | 2.61 to 2.69 | 1.19 | 0.24 | 0.985 | Cl 69% |
| 61 | 2.67 to 2.73 | 1.11 | 0.15 | 0.985 | Cl 72% |
| 62 | 2.70 to 2.77 | 1.12 | 0.16 | 0.984 | Cl 73% |
| 63 | 2.74 to 2.81 | 1.33 | 0.22 | 0.984 | Cl 75% |
| 64 | 2.77 to 2.86 | 1.35 | 0.23 | 0.983 | Cl 73% |
| 65 | 2.82 to 2.89 | 1.19 | 0.17 | 0.983 | Cl 75% |
| 66 | 2.88 to 2.94 | 1.23 | 0.18 | 0.982 | Cl 71% |
| 67 | 2.93 to 3.01 | 1.40 | 0.17 | 0.981 | Cl 73% |
| 68 | 3.00 to 3.08 | 1.42 | 0.16 | 0.981 | Cl 69% |
| 69 | 3.06 to 3.14 | 1.14 | 0.16 | 0.980 | Cl 69% |
| 70 | 3.13 to 3.22 | 1.17 | 0.24 | 0.979 | Cl 63% |
| 71 | 3.17 to 3.28 | 1.04 | 0.20 | 0.978 | Cl 66% |
| 72 | 3.24 to 3.32 | 0.95 | 0.12 | 0.977 | Cl 68% |
| 73 | 3.30 to 3.37 | 0.94 | 0.16 | 0.977 | Cl 66% |
| 74 | 3.35 to 3.42 | 0.84 | 0.12 | 0.976 | Cl 70% |
| 75 | 3.39 to 3.49 | 0.81 | 0.12 | 0.975 | Cl 77% |
| 76 | 3.49 to 3.57 | 0.76 | 0.12 | 0.974 | Cl 79% |
| 77 | 3.53 to 3.62 | 0.80 | 0.14 | 0.973 | Cl 78% |
| 78 | 3.56 to 3.66 | 0.74 | 0.12 | 0.972 | Cl 78% |
| 79 | 3.65 to 3.73 | 0.81 | 0.10 | 0.972 | Cl 79% |
| 80 | 3.71 to 3.77 | 0.74 | 0.12 | 0.971 | Cl 82% |
| 81 | 3.76 to 3.83 | 0.83 | 0.15 | 0.970 | Cl 83% |
| 82 | 3.79 to 3.88 | 0.87 | 0.08 | 0.969 | Cl 84% |
| 83 | 3.86 to 3.92 | 0.92 | 0.08 | 0.968 | Cl 84% |
| 84 | 3.91 to 3.96 | 0.80 | 0.11 | 0.968 | Cl 83% |
| 85 | 3.94 to 4.00 | 0.86 | 0.12 | 0.967 | Cl 84% |
| 86 | 3.98 to 4.03 | 0.86 | 0.10 | 0.966 | Cl 84% |
| 87 | 4.00 to 4.08 | 0.86 | 0.10 | 0.966 | Cl 83% |
| 88 | 4.08 to 4.14 | 1.07 | 0.11 | 0.965 | Cl 85% |
| 89 | 4.14 to 4.20 | 1.15 | 0.12 | 0.964 | Cl 85% |
| 90 | 4.17 to 4.23 | 1.27 | 0.11 | 0.963 | Cl 77% |
| 91 | 4.24 to 4.32 | 0.77 | 0.12 | 0.962 | Cl 80% |
| 92 | 4.33 to 4.41 | 0.98 | 0.15 | 0.960 | Cl 78% |
| 93 | 4.42 to 4.49 | 0.45 | 0.14 | 0.959 | Cl 72% |
| 94 | 4.57 to 4.65 | 0.08 | 0.09 | 0.956 | Cl 78% |
| 95 | 4.66 to 4.73 | 0.93 | 0.22 | 0.954 | Cl 74% |
| 96 | 4.70 to 4.76 | 0.85 | 0.21 | 0.954 | Cl 76% |
| 97 | 4.75 to 4.88 | 0.46 | 0.11 | 0.952 | Cl 66% |
| 98 | 4.92 to 4.98 | 0.25 | 0.09 | 0.949 | Cl 69% |
| 99 | 4.99 to 5.05 | 0.94 | 0.14 | 0.948 | Cl 70% |
| 100 | 5.06 to 5.15 | 0.65 | 0.25 | 0.946 | Cl 65% |
| 101 | 5.14 to 5.20 | 0.85 | 0.24 | 0.945 | Cl 68% |
| 102 | 5.25 to 5.34 | 0.32 | 0.09 | 0.942 | Cl 58% |
| 103 | 5.35 to 5.42 | 0.49 | 0.04 | 0.940 | Cl 64% |
| 104 | 5.44 to 5.55 | 0.40 | 0.05 | 0.938 | Cl 70% |
| 105 | 5.61 to 5.63 | 0.43 | 0.02 | 0.935 | Cl 45% |
| 106 | 5.76 to 5.84 | 0.12 | 0.06 | 0.931 | Cl 57% |
| 107 | 5.87 to 5.91 | 0.79 | 0.06 | 0.929 | Cl 86% |
| 108 | 6.28 to 6.48 | 0.38 | 0.03 | 0.919 | Cl 81% |
| 109 | 6.62 to 6.64 | 1.13 | 0.04 | 0.911 | Cl 73% |
| 110 | 6.85 to 6.93 | 0.16 | 0.12 | 0.905 | Cl 81% |
| 111 | 6.96 to 7.15 | 0.27 | 0.07 | 0.901 | Cl 81% |
| 112 | 7.53 to 7.67 | −0.02 | 0.06 | 0.885 | Cl 79% |
| 113 | 7.65 to 7.76 | 0.23 | 0.08 | 0.883 | Cl 79% |
| 114 | 7.76 to 7.82 | 0.04 | 0.06 | 0.880 | Cl 79% |
| 115 | 8.14 to 8.18 | −0.65 | 0.09 | 0.869 | Cl 78% |
| 116 | 8.36 to 8.48 | 0.53 | 0.09 | 0.862 | Cl 80% |
| 117 | 8.49 to 8.61 | 0.07 | 0.04 | 0.858 | Cl 79% |
| 118 | 8.66 to 8.70 | 0.03 | 0.02 | 0.854 | Cl 78% |
| 119 | 8.71 to 8.78 | 0.15 | 0.03 | 0.852 | Cl 77% |
| 120 | 8.81 to 8.90 | 0.10 | 0.04 | 0.849 | Cl 78% |
| 121 | 8.86 to 8.99 | 0.07 | 0.04 | 0.846 | Cl 79% |
| 122 | 8.98 to 9.08 | 0.04 | 0.05 | 0.843 | Cl 77% |
| 123 | 9.02 to 9.12 | 0.11 | 0.05 | 0.842 | Cl 76% |
| 124 | 9.13 to 9.20 | 0.12 | 0.05 | 0.839 | Cl 76% |
| 125 | 9.22 to 9.28 | −0.07 | 0.05 | 0.836 | Cl 78% |
| 126 | 9.28 to 9.38 | 0.08 | 0.04 | 0.833 | Cl 77% |
| 127 | 9.36 to 9.43 | 0.04 | 0.05 | 0.831 | Cl 76% |
| 128 | 9.38 to 9.50 | 0.04 | 0.04 | 0.829 | Cl 75% |
| 129 | 9.46 to 9.63 | 0.04 | 0.05 | 0.826 | Cl 75% |
| 130 | 9.62 to 9.72 | 0.02 | 0.13 | 0.822 | Cl 75% |
| 131 | 9.69 to 9.82 | 0.13 | 0.09 | 0.820 | Cl 75% |
| 132 | 9.77 to 10.00 | 0.03 | 0.04 | 0.815 | Cl 72% |
| 133 | 10.14 to 10.37 | 0.11 | 0.03 | 0.804 | Cl 73% |
| 134 | 10.32 to 10.43 | 0.09 | 0.02 | 0.799 | Cl 73% |
| 135 | 10.42 to 10.53 | 0.06 | 0.02 | 0.796 | Cl 74% |

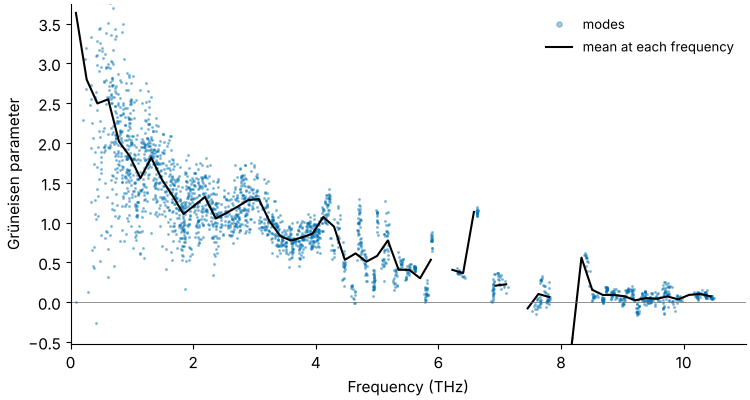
The volume Grüneisen parameters of 2,500 modes of S153 picked at random from the mesh, of which 42 lie outside the plot. A positive one softens as the crystal swells. Modes with a negative one hold 3.2% of the heat capacity at 300 K.

#### Expansion to first order

Warming at a fixed cell builds up a thermal pressure, positive in compression, whose slope with temperature is Σ c·γᵢ/V over the modes, where c is a mode's heat capacity. Letting the cell yield turns that into α = S·Σ c·γ/V. At 300 K, Cv = 2.8623 k per atom and V = 28.548 Å³ per atom, so Cv/V = 1.3843 MPa/K.

| Direction | γ, weighted by heat capacity | Thermal pressure's slope (MPa/K) | α (10⁻⁶/K) |
| --- | --- | --- | --- |
| xx | 1.128 | 1.562 | 61.96 |
| yy | 1.080 | 1.496 | 16.26 |
| zz | 1.030 | 1.425 | 34.35 |
| yz | −0.169 | −0.235 | −56.76 |
| xz | −0.127 | −0.176 | −59.31 |
| xy | −0.006 | −0.009 | −28.26 |

The first three add up to a volume coefficient of 112.6×10⁻⁶/K, and the shears are engineering strains. The tensor's principal values are −15.7, 47.2, 81.1×10⁻⁶/K. Zero-point motion alone swells the static cell by 0.56% in volume. The heat capacity at constant pressure adds T·V·α·C·α, which is 0.1204 k per atom at 300 K.

| T (K) | γ = αBV/Cv | α along a (10⁻⁶/K) | along b | along c | α volume | Volume over the static one (%) | Cp (J/(K mol of atoms)) |
| --- | --- | --- | --- | --- | --- | --- | --- |
| 30 | 1.775 | 46.18 | −1.83 | −2.66 | 61.04 | 0.646 | 7.978 |
| 40 | 1.640 | 51.15 | −0.35 | 2.16 | 73.72 | 0.714 | 10.444 |
| 50 | 1.545 | 54.17 | 1.27 | 6.01 | 82.81 | 0.792 | 12.478 |
| 75 | 1.388 | 57.95 | 4.62 | 11.92 | 96.19 | 1.018 | 16.200 |
| 100 | 1.289 | 59.51 | 6.91 | 14.73 | 102.79 | 1.268 | 18.696 |
| 125 | 1.225 | 60.26 | 8.46 | 16.15 | 106.39 | 1.530 | 20.431 |
| 150 | 1.182 | 60.67 | 9.53 | 16.93 | 108.54 | 1.798 | 21.664 |
| 200 | 1.133 | 61.07 | 10.81 | 17.67 | 110.83 | 2.348 | 23.237 |
| 250 | 1.107 | 61.25 | 11.51 | 18.00 | 111.95 | 2.905 | 24.174 |
| 300 | 1.092 | 61.35 | 11.91 | 18.18 | 112.57 | 3.466 | 24.800 |
| 350 | 1.083 | 61.41 | 12.17 | 18.28 | 112.96 | 4.030 | 25.260 |

Under 30 K the mesh is too coarse for the few modes that count. By 400 K the strain from warming has passed 1.7% in the mean or 3% in one direction, and a theory of first order gives no value.

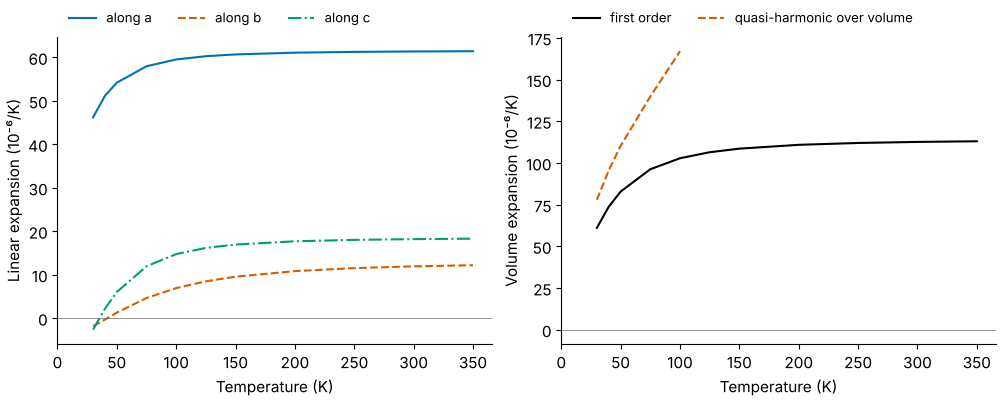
The coefficients of thermal expansion of S153, along the conventional cell's axes to first order (left) and of its volume (right). The first-order curves end before the strain from warming passes 1.7% in the mean or 3% in one direction. The quasi-harmonic curve ends where its least free energy leaves the volumes in the fit, or at 1,000 K.

#### The quasi-harmonic approximation over volume

At each of these volumes the cell's shape and the atoms were relaxed in the static potential, and the phonons were calculated again. Energies are in meV per atom, the static one being measured from the static minimum.

| Change (%) | Volume (Å³/atom) | Static energy | Static pressure (GPa) | Lowest mode (THz) | Mean (THz) | Phonons' free energy at 0 K | 300 K | 600 K | 900 K | In the fit |
| --- | --- | --- | --- | --- | --- | --- | --- | --- | --- | --- |
| −3.5 | 27.549 | 1.60 | 0.531 | 0.09 | 3.940 | 24.44 | −57.16 | −224.71 | −432.21 | yes |
| −2.0 | 27.977 | 0.50 | 0.290 | 0.09 | 3.910 | 24.25 | −58.04 | −226.45 | −434.80 | yes |
| −1.0 | 28.262 | 0.12 | 0.139 | 0.08 | 3.890 | 24.13 | −58.64 | −227.63 | −436.58 | yes |
| 0.0 | 28.548 | 0.00 | 0.000 | 0.08 | 3.869 | 24.00 | −59.38 | −229.11 | −438.79 | yes |
| 1.0 | 28.833 | 0.12 | −0.127 | 0.08 | 3.846 | 23.86 | −60.40 | −231.12 | −441.80 | yes |
| 2.0 | 29.119 | 0.45 | −0.244 | 0.07 | 3.825 | 23.73 | −61.27 | −232.84 | −444.38 | yes |
| 3.5 | 29.547 | 1.30 | −0.381 | 0.06 | 3.805 | 23.61 | −62.14 | −234.57 | −446.97 | no |
| 5.0 | 29.975 | 2.51 | −0.519 | 0.16i | 3.776 | 23.42 | −63.47 | −237.13 | −450.72 | no |
| 7.0 | 30.546 | 4.65 | −0.677 | 0.16i | 3.747 | 23.24 | −64.80 | −239.74 | −454.61 | no |
| 9.5 | 31.260 | 8.02 | −0.826 | 0.11i | 3.714 | 23.04 | −66.58 | −243.35 | −460.08 | no |

Modes that are imaginary or under 0.1 THz are left out of the sums, and take their entropy with them. So the fit uses the longest run of volumes round the static one in which a real lowest mode keeps a third of its frequency, the share that is left out changes by under 0.05%, the cell relaxed, and the results lie on smooth curves.

The static energy is fitted by a third-order Birch–Murnaghan curve, which gives the calculated pressures within 0.01 GPa, and the phonons' free energy by a parabola, which misses it at 300 K by at most 0.080 meV per atom. Their sum F is least at the equilibrium volume. There B = V·∂²F/∂V², α = (∂s/∂V)/B with s the entropy, and Cp = Cv + T·V·B·α².

| T (K) | Volume (Å³/atom) | B (GPa) | α volume (10⁻⁶/K) | The same to first order | Cp (J/(K mol of atoms)) |
| --- | --- | --- | --- | --- | --- |
| 0 | 28.7151 | 12.6 | 0.0 | 0.0 | 0.000 |
| 50 | 28.8030 | 11.6 | 110.2 | 82.8 | 12.581 |
| 75 | 28.8937 | 10.9 | 139.8 | 96.2 | 16.361 |
| 100 | 29.0044 | 10.1 | 167.0 | 102.8 | 18.968 |

By 125 K the least free energy has left the volumes in the fit, and no value is given.

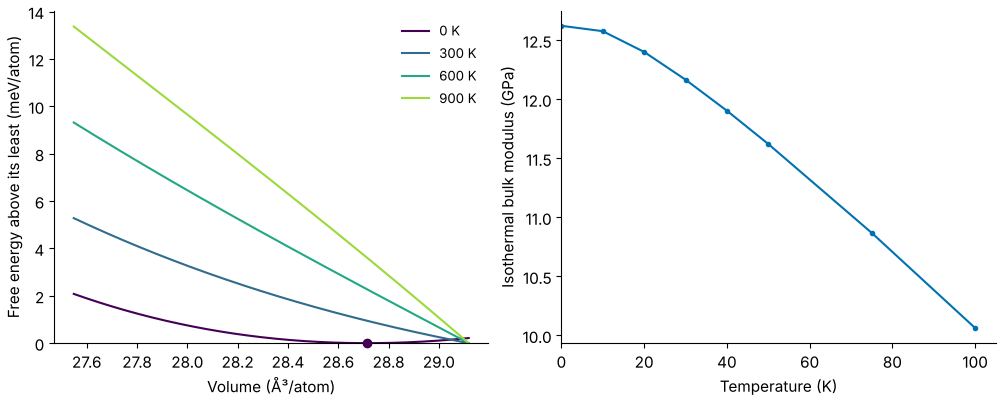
The fitted quasi-harmonic free energy of S153 against volume, each curve measured from its own lowest value, with a dot on each minimum that lies inside the range (left). The bulk modulus is the curvature at the minimum (right).

#### Error bars

The first-order calculation was repeated with a supercell of 675 atoms, a mesh of 6×6×4 and strains of ±1.0%. Its lowest mode is 0.14i THz. At 300 K the two runs give the following.

| Run | α along a (10⁻⁶/K) | along b | along c | α volume | γ = αBV/Cv | Static B (GPa) | Cp (J/(K mol of atoms)) | Entropy (J/(K mol of atoms)) |
| --- | --- | --- | --- | --- | --- | --- | --- | --- |
| Main | 61.35 | 11.91 | 18.18 | 112.57 | 1.09 | 13.43 | 24.80 | 45.24 |
| Repeated | 44.97 | 22.22 | 31.64 | 113.12 | 1.09 | 13.36 | 24.72 | 45.22 |

The route over volume ends at 100 K, so the two theories' difference there is carried to 300 K in proportion to the temperature.

| Value | Source | Arithmetic | Change |
| --- | --- | --- | --- |
| Volume expansion, first order (10⁻⁶/K) | supercell, mesh and strain | 113.12 − 112.57 | 0.55 |
| Volume expansion, first order (10⁻⁶/K) | the two theories | (166.97 − 102.79) × 300/100 | 192.54 |
| Grüneisen parameter, αBV/Cv | supercell, mesh and strain | 1.09 − 1.09 | 0.00 |
| Grüneisen parameter, αBV/Cv | the two theories | 192.54 × 0.0097, which is BV/Cv in 10⁶ K | 1.87 |
| Cp (J/(K mol of atoms)) | supercell, mesh and strain | 24.72 − 24.80 | −0.08 |
| Cp (J/(K mol of atoms)) | the expansion's bar | 2 × 192.54/144.05 × 1.00, which is Cp − Cv; 144.05 is the sum of the principal expansions without their signs | 2.67 |
| Vibrational entropy (J/(K mol of atoms)) | supercell, mesh and strain | 45.22 − 45.24 | −0.02 |
| Static bulk modulus (GPa) | supercell, mesh and strain | 13.36 − 13.43 | −0.07 |

A value's bar is the root of the sum of the squares of its changes, and at least one in the last place that is printed.

### The polymorph's values

| At 300 K | Value | Error bar | The bar covers |
| --- | --- | --- | --- |
| Volume expansion, first order (10⁻⁶/K) | 112.6 | ±192.5 | supercell, mesh and strain; the two theories |
| Grüneisen parameter, αBV/Cv | 1.09 | ±1.87 | supercell, mesh and strain; the two theories |
| Cp (J/(K mol of atoms)) | 24.80 | ±2.67 | supercell, mesh and strain; the expansion's bar |
| Vibrational entropy (J/(K mol of atoms)) | 45.24 | ±0.02 | supercell, mesh and strain |
| Static bulk modulus (GPa) | 13.4 | ±0.1 | supercell, mesh and strain |
| Cp (J/(g K)) | 0.336 | ±0.036 | supercell, mesh and strain; the expansion's bar |
| Debye temperature of the hot limit, from the mean square frequency (K) | 298 | not calculated | nothing |

The linear expansion of S153 at 300 K, to first order and in 10⁻⁶/K, is:

| Run | Along a | Along b | Along c | Least principal value | Middle | Greatest |
| --- | --- | --- | --- | --- | --- | --- |
| Main | 61.4 | 11.9 | 18.2 | −15.7 | 47.2 | 81.1 |
| Repeated with other settings | 45.0 | 22.2 | 31.6 | 5.2 | 47.8 | 60.1 |

As a test, six supercells were drawn from the harmonic phonons' own distribution of displacements, with zero-point motion. This is the rms force that the harmonic constants miss in them, as a share of the whole, at the first of 100, 300 and 600 K where it passes 40%. The test's supercell is smaller than the phonons', and has harmonic constants of its own. A large share need not shift an element's mean frequency much.

| T (K) | All atoms of S153 | Cl | K | Ag | Sn | Au | Tl |
| --- | --- | --- | --- | --- | --- | --- | --- |
| 100 | 26% | 26% | 45% | 68% | 21% | 20% | 58% |
| 300 | 52% | 55% | 85% | 77% | 36% | 35% | 58% |

No bar covers anharmonicity beyond the quasi-harmonic level or the functional's error. Even at 100 K the two routes give 102.8 and 167.0 × 10⁻⁶/K for S153, so their difference may be partly numerical. For these phonons DFT's structure of S153 was relaxed afresh in the learned potential, which changed it by 0.5% in volume and up to 0.55 Å in an atom's place. The phonons are those of the result, which can differ from the search's structure too. In S153 52% of the rms force at 300 K isn't harmonic, so its values at that temperature and above are rough. For Ag in S153 68% of the rms force isn't harmonic at 100 K, so that element's motion is rough from there. No separate long-range electric term is added to the phonons, so the splitting of longitudinal from transverse optical modes is missing at Γ and rough near it. Values above room temperature assume that the phase survives.

## Inelastic neutron scattering of polymorph S153

The phonons here are calculated in the learned interatomic potential that was used for the structure search.

A neutron that creates a phonon loses that phonon's energy, so the scattering at each momentum transfer Q maps the spectrum. For one mode of angular frequency ω and eigenvector e, the strength is |Σ b·exp(−Q·U·Q/2)·(Q·e)/√m|²·(n + 1)·ħ/(2ω). Σ runs over the primitive cell's N atoms, b is the natural element's coherent scattering length in pymatgen's table, U the atom's mean square displacement, m its mass and n the mode's occupation. The dynamical matrix is taken at Q with the atoms' positions in its phases, so e already holds the phase factor through which the atoms interfere. S(Q, E) is the sum of the strengths in an energy bin, averaged over the directions of Q, and divided by N and by the bin's width. Modes under 0.1 THz are left out.

### Polymorph S153

The phonons are the learned potential's, from a supercell of 1485 atoms. In each of 40 shells of Q, 0.25 1/Å thick, 100 vectors were drawn at random. The table gives S(Q, E) in thousandths of fm² per meV and atom, averaged over ranges of Q in 1/Å. Empty rows are skipped. Below the optical modes the scattering comes from few of the vectors, and is the least sure. Warming fills the low modes, but its thermal factor also weakens every one-phonon line, so the warm spectrum can lie under the cold one at high energies.

| Energy (meV) | 20 K, Q 0 to 2 | 20 K, Q 2 to 4 | 20 K, Q 4 to 6 | 20 K, Q 6 to 8 | 20 K, Q 8 to 10 | 300 K, Q 2 to 10 |
| --- | --- | --- | --- | --- | --- | --- |
| 0.0 to 1.1 | 10.1 | 65.5 | 230.2 | 450.1 | 421.1 | 608.1 |
| 1.1 to 2.3 | 35.2 | 434.7 | 1019.4 | 1671.2 | 2236.1 | 2084.6 |
| 2.3 to 3.4 | 36.5 | 395.5 | 909.2 | 1484.8 | 2019.2 | 1427.2 |
| 3.4 to 4.5 | 29.3 | 275.7 | 657.5 | 1076.5 | 1489.5 | 887.6 |
| 4.5 to 5.7 | 23.9 | 225.4 | 530.5 | 857.6 | 1147.9 | 614.2 |
| 5.7 to 6.8 | 21.8 | 190.2 | 433.3 | 721.5 | 968.3 | 442.4 |
| 6.8 to 7.9 | 20.7 | 170.3 | 409.9 | 664.1 | 886.6 | 356.1 |
| 7.9 to 9.1 | 20.5 | 156.9 | 375.9 | 621.1 | 849.5 | 296.8 |
| 9.1 to 10.2 | 17.5 | 137.5 | 339.2 | 552.2 | 747.9 | 240.7 |
| 10.2 to 11.3 | 15.6 | 117.7 | 282.3 | 463.4 | 606.5 | 181.4 |
| 11.3 to 12.4 | 15.9 | 113.1 | 274.8 | 440.6 | 598.5 | 163.6 |
| 12.4 to 13.6 | 10.7 | 74.6 | 179.3 | 302.8 | 419.8 | 104.6 |
| 13.6 to 14.7 | 11.6 | 75.7 | 184.8 | 308.2 | 416.9 | 96.8 |
| 14.7 to 15.8 | 13.8 | 87.6 | 218.1 | 354.3 | 473.9 | 106.1 |
| 15.8 to 17.0 | 15.6 | 97.7 | 232.0 | 388.7 | 526.3 | 109.0 |
| 17.0 to 18.1 | 10.7 | 62.9 | 150.6 | 257.0 | 342.9 | 71.2 |
| 18.1 to 19.2 | 4.7 | 28.7 | 69.9 | 121.8 | 165.4 | 36.4 |
| 19.2 to 20.4 | 5.9 | 36.0 | 88.2 | 147.4 | 202.6 | 42.1 |
| 20.4 to 21.5 | 6.5 | 42.9 | 102.9 | 175.9 | 240.6 | 50.5 |
| 21.5 to 22.6 | 3.4 | 21.0 | 51.6 | 87.4 | 120.9 | 24.3 |
| 22.6 to 23.8 | 2.4 | 14.1 | 35.6 | 59.0 | 82.3 | 16.8 |
| 23.8 to 24.9 | 3.1 | 19.3 | 46.1 | 83.6 | 107.7 | 22.7 |
| 24.9 to 26.0 | 0.1 | 0.9 | 1.9 | 4.4 | 6.0 | 1.1 |
| 26.0 to 27.2 | 1.4 | 8.8 | 23.1 | 39.4 | 53.4 | 11.0 |
| 27.2 to 28.3 | 1.7 | 7.3 | 21.6 | 36.9 | 51.2 | 8.9 |
| 28.3 to 29.4 | 2.8 | 16.9 | 42.5 | 74.9 | 96.8 | 16.7 |
| 29.4 to 30.6 | 0.1 | 0.6 | 1.7 | 2.8 | 3.5 | 0.6 |
| 30.6 to 31.7 | 1.4 | 8.7 | 21.6 | 35.7 | 46.0 | 7.4 |
| 31.7 to 32.8 | 3.0 | 14.1 | 37.6 | 66.0 | 89.8 | 13.3 |
| 32.8 to 34.0 | 1.3 | 7.0 | 17.7 | 31.5 | 43.9 | 6.3 |
| 34.0 to 35.1 | 1.3 | 7.4 | 18.8 | 33.5 | 45.0 | 8.3 |
| 35.1 to 36.2 | 3.4 | 20.0 | 52.0 | 86.7 | 126.2 | 20.6 |
| 36.2 to 37.3 | 3.2 | 18.0 | 45.8 | 79.1 | 107.8 | 17.5 |
| 37.3 to 38.5 | 4.1 | 22.2 | 59.9 | 101.6 | 139.1 | 22.2 |
| 38.5 to 39.6 | 4.4 | 21.6 | 56.9 | 102.3 | 138.1 | 22.2 |
| 39.6 to 40.7 | 2.8 | 13.5 | 37.3 | 64.2 | 86.8 | 14.1 |
| 40.7 to 41.9 | 0.9 | 3.8 | 11.6 | 19.6 | 23.2 | 4.1 |
| 41.9 to 43.0 | 2.2 | 9.9 | 25.6 | 46.4 | 63.1 | 9.8 |
| 43.0 to 44.1 | 1.3 | 5.8 | 14.2 | 26.5 | 37.1 | 5.6 |

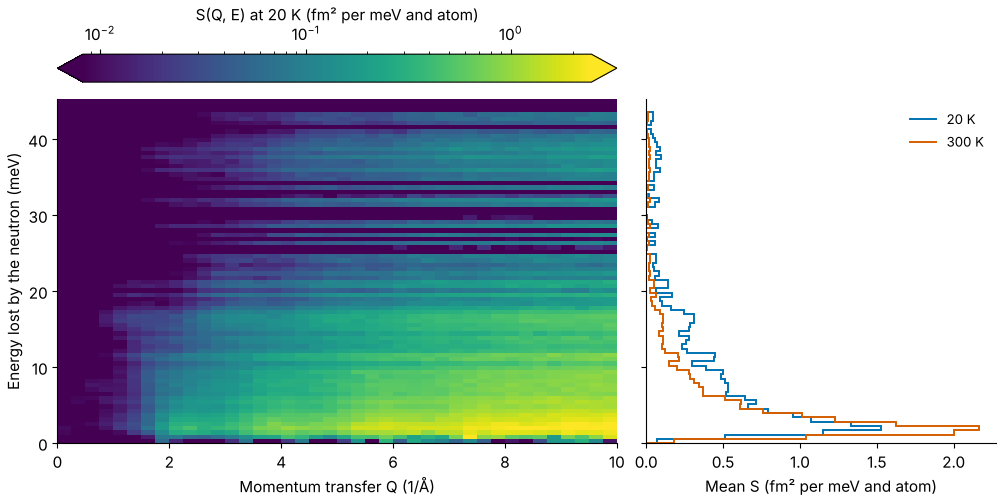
The coherent one-phonon scattering by a powder of S153 at 20 K (left, on a logarithmic scale), and its mean over Q from 2 to 10 1/Å at two temperatures (right). The speckle comes from sampling 100 vectors in each shell of Q.

These are the peaks of the mean spectrum at 20 K. A peak is a bin, 0.57 meV wide, that stands over three combined standard errors above the dip between it and any higher one. The search starts after the first bin that lies wholly above 0.1 THz, and at most the ten highest are listed.

| Energy (meV) | THz | S (fm² per meV and atom) | Standard error of S over ten batches of directions |
| --- | --- | --- | --- |
| 2.0 | 0.48 | 1.5291 | ±0.0145 |
| 5.4 | 1.30 | 0.7154 | ±0.0107 |
| 11.6 | 2.80 | 0.4495 | ±0.0039 |
| 13.9 | 3.35 | 0.2779 | ±0.0023 |
| 16.1 | 3.90 | 0.3123 | ±0.0025 |
| 19.5 | 4.72 | 0.1706 | ±0.0019 |
| 20.7 | 4.99 | 0.1408 | ±0.0017 |
| 35.9 | 8.69 | 0.0914 | ±0.0009 |
| 37.6 | 9.10 | 0.0959 | ±0.0016 |
| 38.8 | 9.37 | 0.0904 | ±0.0013 |

### Limits

As a test, six supercells were drawn from the harmonic phonons' own distribution of displacements, with zero-point motion. This is the rms force that the harmonic constants miss in them, as a share of the whole, at the first of 100, 300 and 600 K where it passes 40%. The test's supercell is smaller than the phonons', and has harmonic constants of its own. A large share need not shift an element's mean frequency much.

| T (K) | All atoms of S153 | Cl | K | Ag | Sn | Au | Tl |
| --- | --- | --- | --- | --- | --- | --- | --- |
| 100 | 26% | 26% | 45% | 68% | 21% | 20% | 58% |
| 300 | 52% | 55% | 85% | 77% | 36% | 35% | 58% |

The bars cover the sampling alone. Incoherent scattering, absorption, scattering by several phonons and the modes' widths are left out, as is which Q and E an instrument can reach. For these phonons DFT's structure of S153 was relaxed afresh in the learned potential, which changed it by 0.5% in volume and up to 0.55 Å in an atom's place. The phonons are those of the result, which can differ from the search's structure too. In S153 52% of the rms force at 300 K isn't harmonic, so its values at that temperature and above are rough. For Ag in S153 68% of the rms force isn't harmonic at 100 K, so that element's motion is rough from there. No separate long-range electric term is added to the phonons, so the splitting of longitudinal from transverse optical modes is missing at Γ and rough near it.

## Powder patterns and thermal motion of polymorph S153

DFT here is VASP in r²SCAN+rVV10.

The phonons here are calculated in the learned interatomic potential that was used for the structure search.

A powder pattern is how a laboratory would recognise the phase. The lines' places follow from the cell by Bragg's law, λ = 2d sin θ, and their strengths from the structure factor F = Σ f·exp(−2π² g·U·g)·exp(2πi g·r), summed over the atoms. Here g is the reciprocal vector of length 1/d, r an atom's place, U its tensor of mean square displacements, and f its scattering strength. For X-rays f starts at the atomic number and falls with sin θ/λ, and for neutrons it's a fixed length, which doesn't grow with the atomic number. Both come from standard tables for neutral, natural atoms. The wavelength is set to λ = 1.5406 Å (copper Kα₁) throughout.

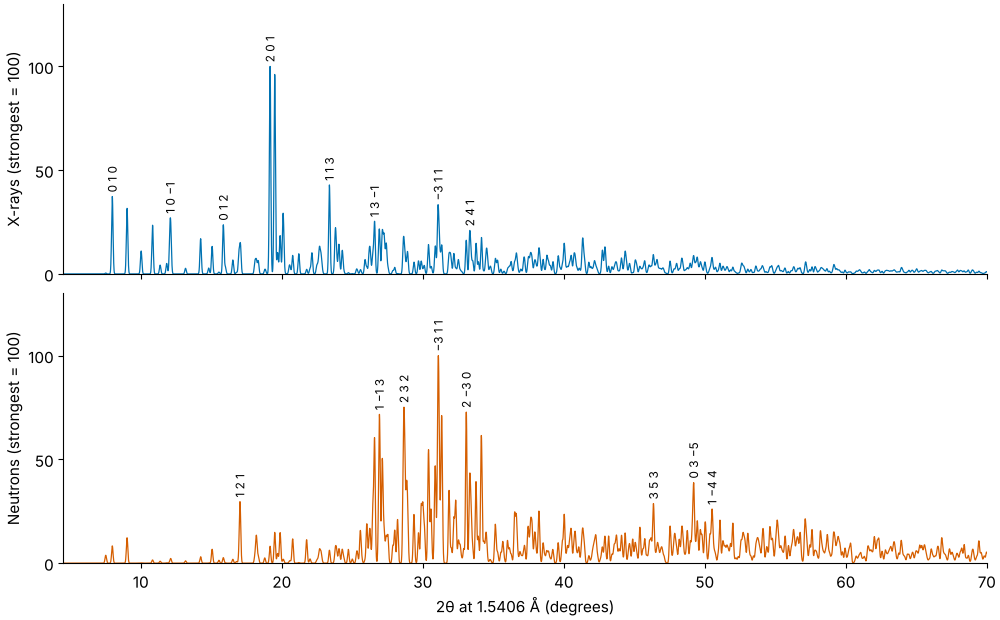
The calculated powder pattern of S153, for X-rays (top) and neutrons (bottom). Lines are given a full width of 0.12°, and some strong peaks are labelled, in the conventional cell of S153, by the reflection that adds the most at their top.

### Polymorph S153

DFT's static cell, in P1, has a = 9.845, b = 11.426 and c = 11.912 Å, with α = 78.4°, β = 83.3° and γ = 77.7°. The thermal strain comes from the learned potential's phonons in twelve strained cells. To first order it is the elastic compliance times Σ E·γ/V, where E is a mode's energy with its zero-point part, γ its Grüneisen tensor and V the volume. At 300 K that gives 1.85%, 0.42% and 0.57% along a, b and c. The cell then has a = 10.028, b = 11.474 and c = 11.979 Å, with α = 79.6°, β = 84.3° and γ = 78.0°, which is 3.5% larger in volume. The fractional coordinates are left as DFT's.

#### Thermal motion

An atom of mass m has U = Σ E·e·e*/(m·ω²), averaged over the mesh's wave vectors and summed over the branches, where E is a mode's energy with its zero-point part and e the atom's part of its eigenvector. These come from the learned potential's harmonic phonons, on a mesh of 8×8×6. A finite mesh misses a little of the longest waves' motion. At 300 K the distinct sites have the following, in Å², with B = 8π²U for the mean.

| Element and Wyckoff letter | x | y | z | Least U | Middle | Greatest | Mean U | B |
| --- | --- | --- | --- | --- | --- | --- | --- | --- |
| Cl a | 0.7296 | 0.1240 | 0.9865 | 0.0290 | 0.0385 | 0.0474 | 0.0383 | 3.02 |
| Cl a | 0.7505 | 0.4126 | 0.8083 | 0.0244 | 0.0465 | 0.0601 | 0.0437 | 3.45 |
| Cl a | 0.9376 | 0.2566 | 0.1777 | 0.0288 | 0.0335 | 0.1109 | 0.0577 | 4.56 |
| Cl a | 0.5343 | 0.9719 | 0.5099 | 0.0248 | 0.0571 | 0.0917 | 0.0579 | 4.57 |
| Cl a | 0.4941 | 0.1539 | 0.2313 | 0.0280 | 0.0363 | 0.0465 | 0.0369 | 2.92 |
| Cl a | 0.8035 | 0.1798 | 0.6471 | 0.0221 | 0.0372 | 0.0737 | 0.0443 | 3.50 |
| Cl a | 0.3355 | 0.8441 | 0.8861 | 0.0277 | 0.0658 | 0.1194 | 0.0709 | 5.60 |
| Cl a | 0.2559 | 0.1139 | 0.6688 | 0.0286 | 0.0371 | 0.0533 | 0.0397 | 3.13 |
| Cl a | 0.3221 | 0.1791 | 0.9838 | 0.0283 | 0.0542 | 0.0755 | 0.0527 | 4.16 |
| Cl a | 0.4639 | 0.3535 | 0.6690 | 0.0315 | 0.0584 | 0.0677 | 0.0525 | 4.15 |
| Cl a | 0.3987 | 0.7116 | 0.4911 | 0.0382 | 0.0548 | 0.0949 | 0.0626 | 4.95 |
| Cl a | 0.6813 | 0.7730 | 0.7386 | 0.0221 | 0.0526 | 0.1539 | 0.0762 | 6.02 |
| Cl a | 0.2099 | 0.4012 | 0.1853 | 0.0267 | 0.0419 | 0.0924 | 0.0537 | 4.24 |
| Cl a | 0.2657 | 0.5568 | 0.8595 | 0.0251 | 0.0527 | 0.0954 | 0.0577 | 4.56 |
| Cl a | 0.4512 | 0.6155 | 0.2278 | 0.0265 | 0.0434 | 0.1523 | 0.0741 | 5.85 |
| Cl a | 0.0403 | 0.3523 | 0.4826 | 0.0303 | 0.0513 | 0.0761 | 0.0525 | 4.15 |
| Cl a | 0.8512 | 0.5659 | 0.2592 | 0.0252 | 0.0421 | 0.0619 | 0.0431 | 3.40 |
| Cl a | 0.0352 | 0.6321 | 0.6350 | 0.0275 | 0.0518 | 0.0634 | 0.0476 | 3.76 |
| Cl a | 0.1097 | 0.7262 | 0.3250 | 0.0340 | 0.0434 | 0.0952 | 0.0575 | 4.54 |
| Cl a | 0.0574 | 0.9691 | 0.1019 | 0.0338 | 0.0448 | 0.0551 | 0.0445 | 3.52 |
| Cl a | 0.1804 | 0.0692 | 0.3980 | 0.0328 | 0.0341 | 0.0598 | 0.0422 | 3.33 |
| Cl a | 0.9183 | 0.5666 | 0.9485 | 0.0300 | 0.0350 | 0.0653 | 0.0434 | 3.43 |
| Cl a | 0.7277 | 0.8867 | 0.2593 | 0.0251 | 0.0338 | 0.0732 | 0.0441 | 3.48 |
| Cl a | 0.9580 | 0.9019 | 0.8451 | 0.0283 | 0.0441 | 0.0708 | 0.0477 | 3.77 |
| Cl a | 0.6549 | 0.3199 | 0.3731 | 0.0348 | 0.0389 | 0.1348 | 0.0695 | 5.49 |
| Cl a | 0.6342 | 0.8331 | 0.0217 | 0.0256 | 0.0375 | 0.0844 | 0.0492 | 3.88 |
| Cl a | 0.8985 | 0.9371 | 0.4898 | 0.0227 | 0.0524 | 0.0917 | 0.0556 | 4.39 |
| K a | 0.1818 | 0.8628 | 0.6377 | 0.0420 | 0.0588 | 0.1019 | 0.0676 | 5.34 |
| K a | 0.0945 | 0.6948 | 0.0699 | 0.0312 | 0.0491 | 0.0724 | 0.0509 | 4.02 |
| Ag a | 0.9104 | 0.1798 | 0.4181 | 0.0368 | 0.0485 | 0.0999 | 0.0617 | 4.87 |
| Ag a | 0.7930 | 0.0938 | 0.2249 | 0.0334 | 0.0764 | 0.0869 | 0.0655 | 5.17 |
| Sn a | 0.9754 | 0.0831 | 0.9174 | 0.0236 | 0.0301 | 0.0456 | 0.0331 | 2.61 |
| Sn a | 0.7309 | 0.8142 | 0.4700 | 0.0187 | 0.0269 | 0.0387 | 0.0281 | 2.22 |
| Sn a | 0.5577 | 0.7016 | 0.9185 | 0.0218 | 0.0268 | 0.0396 | 0.0294 | 2.32 |
| Sn a | 0.6954 | 0.3968 | 0.6186 | 0.0193 | 0.0261 | 0.0387 | 0.0280 | 2.21 |
| Sn a | 0.4143 | 0.3157 | 0.0722 | 0.0220 | 0.0289 | 0.0387 | 0.0299 | 2.36 |
| Sn a | 0.2860 | 0.2323 | 0.4558 | 0.0267 | 0.0322 | 0.0529 | 0.0373 | 2.94 |
| Sn a | 0.2960 | 0.5630 | 0.4120 | 0.0282 | 0.0380 | 0.0529 | 0.0397 | 3.14 |
| Sn a | 0.0795 | 0.4768 | 0.8036 | 0.0235 | 0.0269 | 0.0339 | 0.0281 | 2.22 |
| Sn a | 0.7307 | 0.4349 | 0.1807 | 0.0279 | 0.0326 | 0.0511 | 0.0372 | 2.94 |
| Au a | 0.5765 | 0.4698 | 0.0005 | 0.0244 | 0.0306 | 0.0566 | 0.0372 | 2.94 |
| Au a | 0.1029 | 0.2521 | 0.7981 | 0.0259 | 0.0429 | 0.0519 | 0.0402 | 3.18 |
| Au a | 0.7599 | 0.5811 | 0.4770 | 0.0191 | 0.0468 | 0.0530 | 0.0396 | 3.13 |
| Tl a | 0.5556 | 0.0499 | 0.7887 | 0.0367 | 0.0660 | 0.0838 | 0.0622 | 4.91 |
| Tl a | 0.3768 | 0.9022 | 0.2294 | 0.0392 | 0.0769 | 0.0944 | 0.0702 | 5.54 |

| T (K) | Mean U of Cl | Mean U of K | Mean U of Ag | Mean U of Sn | Mean U of Au | Mean U of Tl |
| --- | --- | --- | --- | --- | --- | --- |
| 0 | 0.0053 | 0.0063 | 0.0040 | 0.0023 | 0.0023 | 0.0032 |
| 100 | 0.0184 | 0.0206 | 0.0215 | 0.0110 | 0.0132 | 0.0222 |
| 200 | 0.0353 | 0.0398 | 0.0425 | 0.0216 | 0.0261 | 0.0442 |
| 300 | 0.0524 | 0.0592 | 0.0636 | 0.0323 | 0.0390 | 0.0662 |
| 400 | 0.0697 | 0.0788 | 0.0848 | 0.0430 | 0.0520 | 0.0882 |
| 600 | 0.1043 | 0.1180 | 0.1271 | 0.0644 | 0.0779 | 0.1322 |
| 900 | 0.1563 | 0.1768 | 0.1906 | 0.0966 | 0.1169 | 0.1983 |

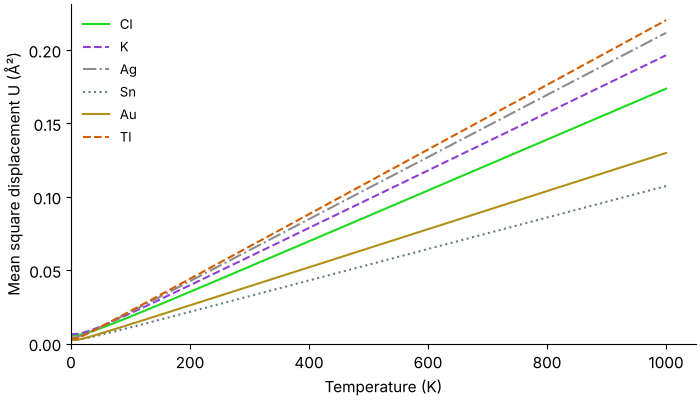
The harmonic mean square displacement along one direction in S153, averaged over directions and over each element's atoms. What remains at 0 K is zero-point motion.

#### The strongest X-ray line, worked through

For 2 0 1, d = 4.6264 Å, so 2θ = 19.17° and sin θ/λ = 0.1081 per Å. Each element's sum is over its atoms in the calculated cell of 45, and holds their phases and thermal factors.

| Element | f (electrons) | Sum, real part | Imaginary part |
| --- | --- | --- | --- |
| Cl | 14.98 | −5.039 | 0.754 |
| K | 16.49 | 0.864 | 0.952 |
| Ag | 43.54 | 0.416 | 0.093 |
| Sn | 45.88 | 6.491 | −2.209 |
| Au | 74.62 | 2.467 | 0.803 |
| Tl | 76.24 | 1.679 | −0.652 |

Adding f times each sum gives |F| = 570.0 electrons. The line's strength is |F|² times the number of equivalent reflections, 2, times the Lorentz and polarisation factor (1 + cos²2θ)/(sin²θ·cos θ) = 69.2. Neutrons have the same form without the factor 1 + cos²2θ.

#### Lines

From 2θ = 3.1° to 70°, 851 distinct reflections reach 1% of the strongest for X-rays or for neutrons. These are the 150 strongest. Reflections that overlap are listed apart.

| h k l | d (Å) | 2θ (°) | Equivalents | X-ray F (electrons) | X-ray strength (strongest = 100) | Neutron F (fm) | Neutron strength (strongest = 100) |
| --- | --- | --- | --- | --- | --- | --- | --- |
| 0 1 0 | 11.0715 | 7.98 | 2 | 143.0 | 37.3 | 13.3 | 11.8 |
| 1 0 0 | 9.7886 | 9.03 | 2 | 149.1 | 31.6 | 18.3 | 17.3 |
| 0 1 1 | 8.8153 | 10.03 | 2 | 98.0 | 11.1 | 2.0 | 0.2 |
| 1 1 0 | 8.1600 | 10.83 | 2 | 154.4 | 23.5 | 7.8 | 2.2 |
| 1 1 1 | 7.3327 | 12.06 | 2 | 139.2 | 15.4 | 4.8 | 0.7 |
| 1 0 −1 | 7.2929 | 12.13 | 2 | 151.2 | 17.9 | 10.0 | 2.9 |
| 1 1 −1 | 6.2127 | 14.24 | 2 | 173.2 | 17.0 | 14.5 | 4.4 |
| 0 0 2 | 5.8783 | 15.06 | 2 | 162.1 | 13.3 | 22.5 | 9.5 |
| 0 1 2 | 5.5860 | 15.85 | 2 | 228.0 | 23.6 | 14.9 | 3.8 |
| 1 1 2 | 5.2236 | 16.96 | 2 | 155.2 | 9.5 | 12.7 | 2.4 |
| 1 2 1 | 5.2007 | 17.04 | 2 | 60.3 | 1.4 | 52.1 | 40.0 |
| 1 0 2 | 5.1906 | 17.07 | 2 | 179.4 | 12.6 | 10.0 | 1.5 |
| 0 1 −2 | 4.8710 | 18.20 | 2 | 133.6 | 6.1 | 37.3 | 18.0 |
| 2 0 1 | 4.6264 | 19.17 | 2 | 570.0 | 100.0 | 31.4 | 11.5 |
| −1 1 2 | 4.5491 | 19.50 | 2 | 568.9 | 96.2 | 43.1 | 21.0 |
| 1 2 −1 | 4.5024 | 19.70 | 2 | 187.8 | 10.3 | 24.3 | 6.6 |
| 1 −2 0 | 4.4623 | 19.88 | 2 | 254.2 | 18.4 | 43.8 | 20.9 |
| 2 0 −1 | 4.4176 | 20.08 | 2 | 272.3 | 20.7 | 4.6 | 0.2 |
| 2 1 −1 | 4.2729 | 20.77 | 2 | 184.9 | 8.9 | 40.7 | 16.6 |
| 2 −1 0 | 4.1864 | 21.21 | 2 | 197.5 | 9.7 | 6.5 | 0.4 |
| 2 2 0 | 4.0800 | 21.77 | 2 | 94.6 | 2.1 | 32.5 | 9.7 |
| 2 1 2 | 4.0122 | 22.14 | 2 | 210.7 | 10.1 | 2.7 | 0.1 |
| 0 0 3 | 3.9189 | 22.67 | 2 | 231.3 | 11.6 | 31.6 | 8.4 |
| 1 1 3 | 3.8023 | 23.38 | 2 | 458.6 | 42.9 | 33.3 | 8.8 |
| 0 2 −2 | 3.7353 | 23.80 | 2 | 261.0 | 13.4 | 22.2 | 3.8 |
| 2 2 −1 | 3.6608 | 24.29 | 2 | 229.9 | 9.9 | 30.6 | 6.9 |
| 1 2 −2 | 3.5987 | 24.72 | 2 | 58.6 | 0.6 | 36.3 | 9.4 |
| 1 2 3 | 3.4817 | 25.56 | 2 | 36.2 | 0.2 | 48.3 | 15.6 |
| −2 1 2 | 3.4206 | 26.03 | 2 | 139.4 | 3.2 | 64.3 | 26.7 |
| 2 −1 2 | 3.3996 | 26.19 | 2 | 229.6 | 8.5 | 44.4 | 12.6 |
| 1 −2 2 | 3.3903 | 26.27 | 2 | 218.8 | 7.6 | 51.7 | 17.0 |
| 0 3 −1 | 3.3666 | 26.45 | 2 | 248.3 | 9.7 | 74.0 | 34.4 |
| 1 3 −1 | 3.3507 | 26.58 | 2 | 398.1 | 24.7 | 114.2 | 81.0 |
| 2 3 1 | 3.3129 | 26.89 | 2 | 258.2 | 10.1 | 76.9 | 35.9 |
| 3 1 0 | 3.3085 | 26.93 | 2 | 125.1 | 2.4 | 43.0 | 11.2 |
| 1 −1 3 | 3.3065 | 26.94 | 2 | 257.5 | 10.0 | 101.4 | 62.3 |
| 3 1 1 | 3.2848 | 27.12 | 2 | 354.6 | 18.7 | 105.9 | 67.1 |
| 2 1 3 | 3.2702 | 27.25 | 2 | 302.8 | 13.5 | 52.0 | 16.0 |
| 1 −3 0 | 3.2515 | 27.41 | 2 | 310.0 | 14.0 | 53.4 | 16.7 |
| −1 3 1 | 3.2380 | 27.52 | 2 | 141.4 | 2.9 | 55.8 | 18.1 |
| 3 0 1 | 3.1981 | 27.87 | 2 | 105.3 | 1.6 | 45.1 | 11.5 |
| 2 −2 1 | 3.1829 | 28.01 | 2 | 149.8 | 3.1 | 62.9 | 22.2 |
| 2 0 3 | 3.1610 | 28.21 | 2 | 35.5 | 0.2 | 73.3 | 29.8 |
| 2 3 2 | 3.1162 | 28.62 | 2 | 325.3 | 14.1 | 110.9 | 66.4 |
| 2 2 3 | 3.1120 | 28.66 | 2 | 128.2 | 2.2 | 57.6 | 17.8 |
| −1 2 3 | 3.1072 | 28.71 | 2 | 116.4 | 1.8 | 80.4 | 34.7 |
| 2 2 −2 | 3.1064 | 28.72 | 2 | 206.9 | 5.7 | 69.0 | 25.5 |
| 3 1 −1 | 3.0933 | 28.84 | 2 | 109.3 | 1.6 | 77.7 | 32.1 |
| 3 0 −1 | 3.0926 | 28.85 | 2 | 120.1 | 1.9 | 46.2 | 11.4 |
| 3 2 0 | 3.0846 | 28.92 | 2 | 272.7 | 9.7 | 77.4 | 31.7 |
| 1 −3 1 | 3.0391 | 29.36 | 2 | 156.7 | 3.1 | 70.6 | 25.7 |
| −1 3 2 | 3.0064 | 29.69 | 2 | 210.8 | 5.5 | 59.1 | 17.6 |
| −2 2 2 | 2.9875 | 29.88 | 2 | 210.2 | 5.4 | 81.7 | 33.2 |
| 0 2 −3 | 2.9762 | 30.00 | 2 | 79.5 | 0.8 | 85.2 | 35.9 |
| 2 0 −3 | 2.9664 | 30.10 | 2 | 172.6 | 3.6 | 49.9 | 12.2 |
| 0 1 4 | 2.9641 | 30.13 | 2 | 59.1 | 0.4 | 48.6 | 11.6 |
| 0 0 4 | 2.9392 | 30.39 | 2 | 250.7 | 7.4 | 65.7 | 20.8 |
| 0 3 3 | 2.9384 | 30.39 | 2 | 161.4 | 3.0 | 85.7 | 35.3 |
| 3 0 2 | 2.9350 | 30.43 | 2 | 186.2 | 4.0 | 52.8 | 13.4 |
| 1 1 4 | 2.9341 | 30.44 | 2 | 87.0 | 0.9 | 55.0 | 14.6 |
| 3 2 2 | 2.9215 | 30.58 | 2 | 135.5 | 2.1 | 82.4 | 32.3 |
| 3 −1 1 | 2.8966 | 30.84 | 2 | 144.4 | 2.4 | 72.5 | 24.6 |
| 1 2 −3 | 2.8920 | 30.90 | 2 | 322.8 | 11.8 | 99.6 | 46.4 |
| 3 2 −1 | 2.8774 | 31.06 | 2 | 102.3 | 1.2 | 45.0 | 9.4 |
| −3 1 1 | 2.8758 | 31.07 | 2 | 485.8 | 26.3 | 135.0 | 84.2 |
| −2 1 3 | 2.8703 | 31.13 | 2 | 270.0 | 8.1 | 122.3 | 68.8 |
| 1 0 4 | 2.8668 | 31.17 | 2 | 252.8 | 7.1 | 63.6 | 18.6 |
| 1 4 1 | 2.8552 | 31.30 | 2 | 94.4 | 1.0 | 70.9 | 22.9 |
| 2 −1 3 | 2.8517 | 31.34 | 2 | 294.4 | 9.5 | 124.2 | 70.2 |
| 2 −2 2 | 2.8490 | 31.37 | 2 | 179.8 | 3.5 | 56.2 | 14.3 |
| 1 2 4 | 2.8065 | 31.86 | 2 | 253.9 | 6.8 | 102.0 | 45.9 |
| 0 2 4 | 2.7930 | 32.02 | 2 | 193.2 | 3.9 | 47.7 | 10.0 |
| 3 0 −2 | 2.7773 | 32.21 | 2 | 294.5 | 9.0 | 78.5 | 26.6 |
| 0 4 0 | 2.7679 | 32.32 | 2 | 57.7 | 0.3 | 57.9 | 14.4 |
| 1 0 −4 | 2.7659 | 32.34 | 2 | 143.8 | 2.1 | 81.0 | 28.2 |
| 3 1 −2 | 2.7511 | 32.52 | 2 | 238.3 | 5.7 | 50.1 | 10.6 |
| 1 4 2 | 2.7406 | 32.65 | 2 | 130.3 | 1.7 | 52.0 | 11.4 |
| 3 3 0 | 2.7200 | 32.90 | 2 | 13.2 | 0.0 | 48.4 | 9.7 |
| 2 −3 0 | 2.7054 | 33.09 | 2 | 377.9 | 13.9 | 156.0 | 100.0 |
| 2 4 1 | 2.6867 | 33.32 | 2 | 370.8 | 13.2 | 109.6 | 48.7 |
| 0 4 2 | 2.6796 | 33.41 | 2 | 170.4 | 2.8 | 63.4 | 16.2 |
| 2 1 4 | 2.6786 | 33.43 | 2 | 223.5 | 4.8 | 61.3 | 15.2 |
| 3 3 2 | 2.6521 | 33.77 | 2 | 289.9 | 7.8 | 113.1 | 50.6 |
| 1 −1 4 | 2.6398 | 33.93 | 2 | 107.2 | 1.1 | 57.9 | 13.2 |
| 1 4 −1 | 2.6250 | 34.13 | 2 | 83.1 | 0.6 | 85.4 | 28.3 |
| 1 1 −4 | 2.6226 | 34.16 | 2 | 399.7 | 14.5 | 116.6 | 52.7 |
| −2 2 3 | 2.6222 | 34.17 | 2 | 162.9 | 2.4 | 51.3 | 10.2 |
| 2 2 4 | 2.6118 | 34.31 | 2 | 112.2 | 1.1 | 51.9 | 10.3 |
| 3 −2 0 | 2.5992 | 34.48 | 2 | 167.6 | 2.5 | 50.5 | 9.7 |
| −3 2 1 | 2.5516 | 35.14 | 2 | 217.6 | 4.0 | 64.4 | 15.3 |
| 1 4 3 | 2.5151 | 35.67 | 2 | 31.2 | 0.1 | 62.6 | 14.0 |
| 4 1 1 | 2.4920 | 36.01 | 2 | 77.3 | 0.5 | 54.9 | 10.6 |
| 2 −2 3 | 2.4833 | 36.14 | 2 | 202.1 | 3.3 | 53.1 | 9.9 |
| 0 4 3 | 2.4592 | 36.51 | 2 | 259.0 | 5.3 | 96.7 | 32.0 |
| −1 4 2 | 2.4524 | 36.61 | 2 | 240.0 | 4.5 | 70.2 | 16.8 |
| 2 0 −4 | 2.4504 | 36.64 | 2 | 247.8 | 4.8 | 65.5 | 14.6 |
| −3 2 2 | 2.3998 | 37.45 | 2 | 187.8 | 2.6 | 71.4 | 16.7 |
| 3 1 −3 | 2.3958 | 37.51 | 2 | 292.2 | 6.3 | 61.7 | 12.4 |
| 4 1 2 | 2.3858 | 37.67 | 2 | 230.3 | 3.9 | 63.7 | 13.1 |
| 0 1 5 | 2.3809 | 37.75 | 2 | 209.8 | 3.2 | 70.5 | 16.0 |
| 1 4 −2 | 2.3698 | 37.94 | 2 | 242.1 | 4.2 | 71.9 | 16.5 |
| 0 0 5 | 2.3513 | 38.25 | 2 | 315.8 | 7.1 | 79.0 | 19.7 |
| 3 0 4 | 2.2580 | 39.89 | 2 | 173.6 | 1.9 | 57.5 | 9.7 |
| 2 4 −2 | 2.2512 | 40.02 | 2 | 315.0 | 6.4 | 66.4 | 12.8 |
| 1 4 4 | 2.2502 | 40.04 | 2 | 346.0 | 7.7 | 82.5 | 19.7 |
| 2 −4 0 | 2.2311 | 40.39 | 2 | 259.2 | 4.2 | 59.1 | 10.0 |
| 0 1 −5 | 2.2269 | 40.47 | 2 | 215.5 | 2.9 | 64.7 | 11.9 |
| 2 5 1 | 2.2234 | 40.54 | 2 | 194.9 | 2.4 | 64.6 | 11.9 |
| 4 1 3 | 2.2096 | 40.80 | 2 | 313.6 | 6.0 | 67.9 | 12.9 |
| 2 5 2 | 2.1868 | 41.25 | 2 | 169.9 | 1.7 | 56.9 | 8.9 |
| 2 5 0 | 2.1825 | 41.33 | 2 | 434.7 | 11.3 | 68.9 | 13.0 |
| 3 −3 1 | 2.1772 | 41.44 | 2 | 297.2 | 5.2 | 64.6 | 11.4 |
| 4 2 −2 | 2.1365 | 42.27 | 2 | 116.6 | 0.8 | 67.6 | 12.0 |
| 0 5 −1 | 2.1138 | 42.74 | 2 | 421.7 | 9.8 | 55.6 | 8.0 |
| 2 3 5 | 2.1063 | 42.90 | 2 | 204.3 | 2.3 | 59.2 | 9.0 |
| 4 −2 0 | 2.0932 | 43.18 | 2 | 236.3 | 3.0 | 68.4 | 11.9 |
| 2 0 −5 | 2.0676 | 43.75 | 2 | 282.1 | 4.2 | 80.5 | 16.1 |
| 3 4 −2 | 2.0521 | 44.09 | 2 | 361.1 | 6.7 | 84.8 | 17.6 |
| 4 4 2 | 2.0413 | 44.34 | 2 | 319.5 | 5.2 | 78.7 | 15.0 |
| 2 −4 2 | 2.0182 | 44.87 | 2 | 99.6 | 0.5 | 66.1 | 10.4 |
| 1 −5 1 | 1.9960 | 45.40 | 2 | 145.9 | 1.0 | 72.5 | 12.2 |
| 3 2 −4 | 1.9818 | 45.75 | 2 | 320.1 | 4.9 | 80.8 | 15.0 |
| 1 2 6 | 1.9638 | 46.19 | 2 | 269.9 | 3.4 | 81.8 | 15.1 |
| 0 4 5 | 1.9577 | 46.34 | 2 | 227.2 | 2.4 | 80.3 | 14.5 |
| 3 5 3 | 1.9562 | 46.38 | 2 | 248.1 | 2.8 | 87.1 | 17.0 |
| 2 −3 4 | 1.9117 | 47.53 | 2 | 257.8 | 2.9 | 86.6 | 16.1 |
| 5 3 0 | 1.8875 | 48.17 | 2 | 200.1 | 1.7 | 77.5 | 12.6 |
| 1 6 0 | 1.8809 | 48.35 | 2 | 156.3 | 1.0 | 75.1 | 11.8 |
| 4 5 1 | 1.8586 | 48.97 | 2 | 292.9 | 3.5 | 70.4 | 10.1 |
| 0 3 −5 | 1.8501 | 49.21 | 2 | 305.3 | 3.8 | 96.8 | 19.0 |
| 0 6 2 | 1.8495 | 49.23 | 2 | 223.1 | 2.0 | 97.2 | 19.2 |
| 3 4 5 | 1.8412 | 49.46 | 2 | 250.7 | 2.5 | 68.6 | 9.5 |
| 2 3 6 | 1.8406 | 49.48 | 2 | 221.8 | 2.0 | 79.8 | 12.8 |
| 5 0 −2 | 1.8222 | 50.01 | 2 | 189.5 | 1.4 | 72.7 | 10.4 |
| 3 1 −5 | 1.8203 | 50.07 | 2 | 195.1 | 1.5 | 71.4 | 10.0 |
| 3 5 −2 | 1.8101 | 50.37 | 2 | 181.1 | 1.3 | 75.1 | 11.0 |
| 1 −4 4 | 1.8051 | 50.52 | 2 | 342.3 | 4.4 | 116.3 | 26.2 |
| −4 1 4 | 1.7869 | 51.07 | 2 | 258.4 | 2.5 | 79.5 | 12.0 |
| 0 6 3 | 1.7864 | 51.09 | 2 | 215.8 | 1.7 | 74.3 | 10.5 |
| −2 5 3 | 1.7804 | 51.27 | 2 | 140.5 | 0.7 | 74.6 | 10.5 |
| 2 3 −5 | 1.7575 | 51.99 | 2 | 153.5 | 0.8 | 74.6 | 10.3 |
| 4 5 −1 | 1.7574 | 51.99 | 2 | 230.6 | 1.9 | 88.4 | 14.5 |
| 1 6 4 | 1.7321 | 52.81 | 2 | 135.3 | 0.6 | 74.4 | 10.0 |
| 5 3 −2 | 1.7250 | 53.05 | 2 | 231.4 | 1.8 | 78.8 | 11.1 |
| 4 −4 0 | 1.6790 | 54.62 | 2 | 135.9 | 0.6 | 78.5 | 10.5 |
| 6 2 1 | 1.6647 | 55.13 | 2 | 247.8 | 1.9 | 99.6 | 16.7 |
| 0 3 7 | 1.6332 | 56.28 | 2 | 211.8 | 1.3 | 82.6 | 11.1 |
| 5 2 5 | 1.6113 | 57.12 | 2 | 133.2 | 0.5 | 89.5 | 12.7 |
| 5 1 5 | 1.5989 | 57.60 | 2 | 288.3 | 2.3 | 108.2 | 18.4 |
| 2 −6 1 | 1.5842 | 58.19 | 2 | 182.1 | 0.9 | 78.7 | 9.6 |

### Limits

As a test, six supercells were drawn from the harmonic phonons' own distribution of displacements, with zero-point motion. This is the rms force that the harmonic constants miss in them, as a share of the whole, at the first of 100, 300 and 600 K where it passes 40%. The test's supercell is smaller than the phonons', and has harmonic constants of its own. A large share need not shift an element's mean frequency much.

| T (K) | All atoms of S153 | Cl | K | Ag | Sn | Au | Tl |
| --- | --- | --- | --- | --- | --- | --- | --- |
| 100 | 26% | 26% | 45% | 68% | 21% | 20% | 58% |
| 300 | 52% | 55% | 85% | 77% | 36% | 35% | 58% |

Texture, absorption, anomalous scattering and diffuse scattering are left out. The peaks' angles have no error bar, since the learned potential's relaxed structure is too far from DFT's for their lines to be compared. For these phonons DFT's structure of S153 was relaxed afresh in the learned potential, which changed it by 0.5% in volume and up to 0.55 Å in an atom's place. Only the thermal motion and expansion come from the result, which can differ from the search's structure too. In S153 52% of the rms force at 300 K isn't harmonic, so its values at that temperature and above are rough. For Ag in S153 68% of the rms force isn't harmonic at 100 K, so that element's motion is rough from there. No separate long-range electric term is added to the phonons, so the splitting of longitudinal from transverse optical modes is missing at Γ and rough near it.

## Local structure and the atoms' vibrations of polymorph S153

The phonons here are calculated in the learned interatomic potential that was used for the structure search.

Total scattering and X-ray absorption fine structure see distances between atoms, blurred by vibration. Neighbours tend to move together, so the blur is less than their separate motions would give. For two atoms joined by the unit vector d, the mean square relative displacement is σ² = d·U₁·d + d·U₂·d − 2⟨(d·u₁)(d·u₂)⟩, where U is an atom's own mean square displacement and the last term is summed over all the phonons with their phases.

### Polymorph S153

The phonons are the learned potential's, from a supercell of 1485 atoms and a mesh of 8×8×6 wave vectors. Distances are those of its static structure, with no thermal expansion.

#### Near contacts

Each row is a set of contacts that symmetry makes equal, in the first shell of its two elements. Two elements are listed if their shortest distance is within 1.25 times the larger of their nearest-neighbour distances. A shell ends at the widest gap in their distances that begins within 1.35 times the shortest. σ² is in Å². The last column is the share of the two atoms' separate motion at 300 K that their moving together removes.

| Pair | Length (Å) | In the primitive cell | σ² at 20 K | σ² at 100 K | σ² at 200 K | σ² at 300 K | σ² at 450 K | σ² at 600 K | Correlation |
| --- | --- | --- | --- | --- | --- | --- | --- | --- | --- |
| K–Cl | 3.096 | 1 | 0.0067 | 0.0097 | 0.0165 | 0.0238 | 0.0352 | 0.0466 | 77% |
| K–Cl | 3.159 | 1 | 0.0069 | 0.0103 | 0.0177 | 0.0256 | 0.0378 | 0.0501 | 64% |
| K–Cl | 3.175 | 1 | 0.0073 | 0.0112 | 0.0193 | 0.0281 | 0.0416 | 0.0552 | 63% |
| K–Cl | 3.195 | 1 | 0.0077 | 0.0128 | 0.0225 | 0.0329 | 0.0487 | 0.0647 | 66% |
| K–Cl | 3.214 | 1 | 0.0082 | 0.0141 | 0.0251 | 0.0367 | 0.0544 | 0.0723 | 56% |
| K–Cl | 3.253 | 1 | 0.0086 | 0.0154 | 0.0278 | 0.0408 | 0.0606 | 0.0805 | 52% |
| K–Cl | 3.261 | 1 | 0.0087 | 0.0151 | 0.0271 | 0.0397 | 0.0590 | 0.0784 | 60% |
| K–Cl | 3.272 | 1 | 0.0098 | 0.0188 | 0.0346 | 0.0510 | 0.0759 | 0.1009 | 63% |
| K–Cl | 3.310 | 1 | 0.0095 | 0.0186 | 0.0342 | 0.0503 | 0.0749 | 0.0996 | 45% |
| K–Cl | 3.332 | 1 | 0.0108 | 0.0233 | 0.0436 | 0.0645 | 0.0961 | 0.1279 | 62% |
| K–Cl | 3.361 | 1 | 0.0104 | 0.0211 | 0.0391 | 0.0578 | 0.0861 | 0.1145 | 43% |
| K–Cl | 3.408 | 1 | 0.0112 | 0.0247 | 0.0463 | 0.0686 | 0.1022 | 0.1361 | 36% |
| K–Cl | 3.411 | 1 | 0.0130 | 0.0339 | 0.0648 | 0.0963 | 0.1438 | 0.1914 | 36% |
| K–Cl | 3.415 | 1 | 0.0166 | 0.0470 | 0.0909 | 0.1355 | 0.2027 | 0.2699 | 32% |
| K–Cl | 3.545 | 1 | 0.0171 | 0.0501 | 0.0971 | 0.1448 | 0.2166 | 0.2885 | 8% |
| K–Cl | 3.560 | 1 | 0.0148 | 0.0385 | 0.0738 | 0.1099 | 0.1642 | 0.2187 | 7% |
| Ag–Cl | 2.510 | 1 | 0.0032 | 0.0040 | 0.0061 | 0.0085 | 0.0124 | 0.0163 | 88% |
| Ag–Cl | 2.540 | 1 | 0.0034 | 0.0045 | 0.0071 | 0.0100 | 0.0146 | 0.0193 | 87% |
| Ag–Cl | 2.700 | 1 | 0.0056 | 0.0114 | 0.0208 | 0.0306 | 0.0455 | 0.0604 | 63% |
| Ag–Cl | 2.700 | 1 | 0.0049 | 0.0081 | 0.0141 | 0.0205 | 0.0303 | 0.0403 | 72% |
| Ag–Cl | 2.702 | 1 | 0.0056 | 0.0112 | 0.0204 | 0.0300 | 0.0446 | 0.0593 | 73% |
| Ag–Cl | 2.720 | 1 | 0.0071 | 0.0168 | 0.0315 | 0.0466 | 0.0695 | 0.0925 | 69% |
| Ag–Cl | 2.728 | 1 | 0.0057 | 0.0104 | 0.0186 | 0.0273 | 0.0406 | 0.0539 | 82% |
| Ag–Cl | 2.772 | 1 | 0.0059 | 0.0112 | 0.0202 | 0.0297 | 0.0442 | 0.0587 | 76% |
| Ag–Cl | 2.893 | 1 | 0.0144 | 0.0482 | 0.0943 | 0.1408 | 0.2108 | 0.2809 | 12% |
| Ag–Cl | 2.909 | 1 | 0.0084 | 0.0234 | 0.0447 | 0.0664 | 0.0992 | 0.1321 | 51% |
| Ag–Cl | 3.120 | 1 | 0.0116 | 0.0347 | 0.0673 | 0.1003 | 0.1500 | 0.1998 | 22% |
| Sn–Cl | 2.376 | 1 | 0.0020 | 0.0021 | 0.0026 | 0.0034 | 0.0047 | 0.0061 | 94% |
| Sn–Cl | 2.378 | 1 | 0.0019 | 0.0020 | 0.0025 | 0.0032 | 0.0044 | 0.0057 | 95% |
| Sn–Cl | 2.383 | 1 | 0.0020 | 0.0021 | 0.0026 | 0.0034 | 0.0047 | 0.0061 | 93% |
| Sn–Cl | 2.384 | 1 | 0.0020 | 0.0021 | 0.0025 | 0.0033 | 0.0045 | 0.0058 | 94% |
| Sn–Cl | 2.391 | 1 | 0.0020 | 0.0022 | 0.0027 | 0.0035 | 0.0049 | 0.0064 | 94% |
| Sn–Cl | 2.394 | 1 | 0.0021 | 0.0023 | 0.0029 | 0.0038 | 0.0054 | 0.0070 | 94% |
| Sn–Cl | 2.395 | 1 | 0.0020 | 0.0022 | 0.0028 | 0.0036 | 0.0050 | 0.0065 | 95% |
| Sn–Cl | 2.397 | 1 | 0.0020 | 0.0021 | 0.0026 | 0.0034 | 0.0047 | 0.0061 | 93% |
| Sn–Cl | 2.397 | 1 | 0.0020 | 0.0021 | 0.0027 | 0.0035 | 0.0049 | 0.0063 | 93% |
| Sn–Cl | 2.398 | 1 | 0.0020 | 0.0021 | 0.0027 | 0.0034 | 0.0047 | 0.0061 | 95% |
| Sn–Cl | 2.399 | 1 | 0.0021 | 0.0022 | 0.0028 | 0.0037 | 0.0052 | 0.0067 | 94% |
| Sn–Cl | 2.400 | 1 | 0.0020 | 0.0022 | 0.0028 | 0.0036 | 0.0050 | 0.0065 | 94% |
| Sn–Cl | 2.405 | 1 | 0.0020 | 0.0022 | 0.0028 | 0.0036 | 0.0050 | 0.0065 | 94% |
| Sn–Cl | 2.416 | 1 | 0.0021 | 0.0023 | 0.0029 | 0.0038 | 0.0053 | 0.0069 | 93% |
| Sn–Cl | 2.419 | 1 | 0.0021 | 0.0023 | 0.0029 | 0.0039 | 0.0054 | 0.0070 | 92% |
| Sn–Cl | 2.419 | 1 | 0.0021 | 0.0023 | 0.0030 | 0.0040 | 0.0056 | 0.0073 | 95% |
| Sn–Cl | 2.425 | 1 | 0.0022 | 0.0023 | 0.0030 | 0.0040 | 0.0056 | 0.0073 | 93% |
| Sn–Cl | 2.431 | 1 | 0.0022 | 0.0023 | 0.0030 | 0.0040 | 0.0056 | 0.0073 | 93% |
| Sn–Cl | 2.448 | 1 | 0.0023 | 0.0026 | 0.0035 | 0.0047 | 0.0067 | 0.0087 | 93% |
| Sn–Cl | 2.457 | 1 | 0.0024 | 0.0029 | 0.0042 | 0.0057 | 0.0081 | 0.0107 | 93% |
| Sn–Cl | 2.459 | 1 | 0.0022 | 0.0024 | 0.0031 | 0.0041 | 0.0058 | 0.0075 | 94% |
| Sn–Cl | 2.505 | 1 | 0.0026 | 0.0031 | 0.0045 | 0.0062 | 0.0089 | 0.0117 | 92% |
| Sn–Cl | 2.510 | 1 | 0.0025 | 0.0028 | 0.0038 | 0.0051 | 0.0073 | 0.0096 | 94% |
| Sn–Cl | 2.520 | 1 | 0.0026 | 0.0030 | 0.0042 | 0.0057 | 0.0082 | 0.0107 | 91% |
| Sn–Cl | 2.536 | 1 | 0.0026 | 0.0030 | 0.0042 | 0.0057 | 0.0082 | 0.0107 | 91% |
| Sn–Cl | 2.542 | 1 | 0.0027 | 0.0031 | 0.0043 | 0.0059 | 0.0084 | 0.0111 | 93% |
| Sn–Cl | 2.604 | 1 | 0.0031 | 0.0039 | 0.0058 | 0.0082 | 0.0119 | 0.0156 | 90% |
| Au–Cl | 2.605 | 1 | 0.0042 | 0.0078 | 0.0138 | 0.0201 | 0.0298 | 0.0395 | 73% |
| Au–Cl | 2.834 | 1 | 0.0055 | 0.0129 | 0.0241 | 0.0356 | 0.0530 | 0.0705 | 57% |
| Tl–Cl | 3.150 | 1 | 0.0058 | 0.0110 | 0.0201 | 0.0297 | 0.0441 | 0.0586 | 64% |
| Tl–Cl | 3.213 | 1 | 0.0064 | 0.0126 | 0.0234 | 0.0345 | 0.0514 | 0.0683 | 70% |
| Tl–Cl | 3.250 | 1 | 0.0065 | 0.0144 | 0.0270 | 0.0399 | 0.0595 | 0.0791 | 67% |
| Tl–Cl | 3.257 | 1 | 0.0061 | 0.0143 | 0.0268 | 0.0396 | 0.0590 | 0.0785 | 54% |
| Tl–Cl | 3.270 | 1 | 0.0071 | 0.0162 | 0.0305 | 0.0453 | 0.0675 | 0.0899 | 51% |
| Tl–Cl | 3.298 | 1 | 0.0088 | 0.0220 | 0.0421 | 0.0626 | 0.0935 | 0.1245 | 66% |
| Tl–Cl | 3.311 | 1 | 0.0063 | 0.0137 | 0.0255 | 0.0377 | 0.0562 | 0.0747 | 60% |
| Tl–Cl | 3.312 | 1 | 0.0061 | 0.0134 | 0.0248 | 0.0367 | 0.0547 | 0.0728 | 62% |
| Tl–Cl | 3.360 | 1 | 0.0073 | 0.0189 | 0.0360 | 0.0535 | 0.0799 | 0.1063 | 53% |
| Tl–Cl | 3.364 | 1 | 0.0084 | 0.0220 | 0.0421 | 0.0626 | 0.0936 | 0.1246 | 49% |
| Tl–Cl | 3.419 | 1 | 0.0095 | 0.0271 | 0.0524 | 0.0780 | 0.1166 | 0.1553 | 49% |
| Tl–Cl | 3.488 | 1 | 0.0087 | 0.0264 | 0.0510 | 0.0759 | 0.1136 | 0.1512 | 44% |
| Tl–Cl | 3.553 | 1 | 0.0103 | 0.0296 | 0.0572 | 0.0853 | 0.1275 | 0.1699 | 18% |
| Tl–Cl | 3.581 | 1 | 0.0123 | 0.0400 | 0.0781 | 0.1166 | 0.1745 | 0.2325 | 2% |
| Tl–Cl | 3.585 | 1 | 0.0128 | 0.0427 | 0.0835 | 0.1247 | 0.1867 | 0.2488 | 16% |
| Tl–Cl | 3.708 | 1 | 0.0152 | 0.0544 | 0.1069 | 0.1598 | 0.2394 | 0.3190 | −6% |
| Tl–Cl | 3.787 | 1 | 0.0145 | 0.0499 | 0.0978 | 0.1462 | 0.2189 | 0.2917 | 1% |
| Tl–Cl | 3.856 | 1 | 0.0186 | 0.0697 | 0.1375 | 0.2057 | 0.3082 | 0.4108 | −25% |
| Tl–Cl | 3.936 | 1 | 0.0133 | 0.0446 | 0.0873 | 0.1304 | 0.1952 | 0.2601 | −1% |
| Tl–Cl | 4.123 | 1 | 0.0171 | 0.0633 | 0.1247 | 0.1865 | 0.2794 | 0.3723 | −18% |
| Sn–Au | 2.536 | 1 | 0.0012 | 0.0015 | 0.0023 | 0.0032 | 0.0047 | 0.0062 | 94% |
| Sn–Au | 2.538 | 1 | 0.0012 | 0.0014 | 0.0022 | 0.0031 | 0.0045 | 0.0059 | 92% |
| Sn–Au | 2.550 | 1 | 0.0012 | 0.0015 | 0.0023 | 0.0033 | 0.0047 | 0.0062 | 92% |
| Sn–Au | 2.573 | 1 | 0.0013 | 0.0018 | 0.0028 | 0.0040 | 0.0059 | 0.0078 | 92% |
| Sn–Au | 2.588 | 1 | 0.0015 | 0.0021 | 0.0036 | 0.0051 | 0.0076 | 0.0100 | 91% |
| Sn–Au | 2.596 | 1 | 0.0014 | 0.0019 | 0.0032 | 0.0045 | 0.0067 | 0.0088 | 91% |
| Sn–Au | 2.612 | 1 | 0.0016 | 0.0025 | 0.0042 | 0.0061 | 0.0090 | 0.0120 | 91% |

Where a shell is narrow, a measurement sees its thermal σ² and the static variance of its lengths added together. By kind, and split at any gap of over 0.2 Å, these are:

| Pair | Contacts in the primitive cell | Mean length (Å) | Static variance (Å²) | Thermal σ² at 20 K (Å²) | At 300 K | Range of lengths (Å) | Range of σ² at 300 K |
| --- | --- | --- | --- | --- | --- | --- | --- |
| K–Cl | 16 | 3.310 | 0.0167 | 0.0105 | 0.0629 | 3.096 to 3.560 | 0.0238 to 0.1448 |
| Ag–Cl from 2.51 Å | 10 | 2.717 | 0.0146 | 0.0064 | 0.0411 | 2.510 to 2.909 | 0.0085 to 0.1408 |
| Ag–Cl from 3.12 Å | 1 | 3.120 | 0.0000 | 0.0116 | 0.1003 | 3.120 to 3.120 | 0.1003 to 0.1003 |
| Sn–Cl | 27 | 2.437 | 0.0035 | 0.0022 | 0.0043 | 2.376 to 2.604 | 0.0032 to 0.0082 |
| Au–Cl from 2.60 Å | 1 | 2.605 | 0.0000 | 0.0042 | 0.0201 | 2.605 to 2.605 | 0.0201 to 0.0201 |
| Au–Cl from 2.83 Å | 1 | 2.834 | 0.0000 | 0.0055 | 0.0356 | 2.834 to 2.834 | 0.0356 to 0.0356 |
| Tl–Cl | 20 | 3.491 | 0.0691 | 0.0101 | 0.0876 | 3.150 to 4.123 | 0.0297 to 0.2057 |
| Sn–Au | 7 | 2.570 | 0.0008 | 0.0013 | 0.0042 | 2.536 to 2.612 | 0.0031 to 0.0061 |

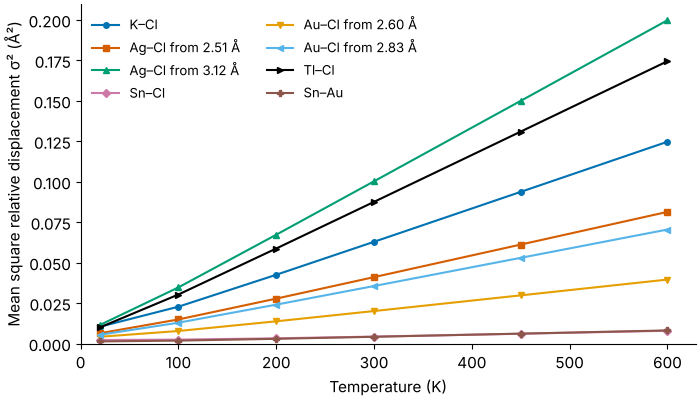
The mean σ² of each kind of near contact in S153. A stiff bond has a small value that rises slowly.

#### Pair distribution

Every pair within 13.5 Å adds a Gaussian of variance σ² at its distance. With ρᵢⱼ(r) the pairs of two elements per Å and per atom, each counted from both of its atoms, ρ the atoms per Å³ and w an element's weight, G(r) = Σ wᵢ·wⱼ·ρᵢⱼ(r)/(⟨w⟩²·r) − 4πr·ρ. Here ρ = 1/28.547. For X-rays w is taken as the atomic number, and for neutrons it is the natural element's scattering length in pymatgen's table. At 300 K, in 1/Å²:

| r (Å) | X-rays | neutrons |
| --- | --- | --- |
| 1.20 | −0.53 | −0.53 |
| 1.30 | −0.57 | −0.57 |
| 1.40 | −0.62 | −0.62 |
| 1.50 | −0.66 | −0.66 |
| 1.60 | −0.70 | −0.70 |
| 1.70 | −0.75 | −0.75 |
| 1.80 | −0.79 | −0.79 |
| 1.90 | −0.84 | −0.84 |
| 2.00 | −0.88 | −0.88 |
| 2.10 | −0.92 | −0.92 |
| 2.20 | −0.95 | −0.95 |
| 2.30 | −0.44 | −0.42 |
| 2.40 | 1.27 | 1.26 |
| 2.50 | 2.03 | 0.61 |
| 2.60 | 1.81 | −0.06 |
| 2.70 | −0.30 | −0.69 |
| 2.80 | −0.84 | −0.86 |
| 2.90 | −0.87 | −0.86 |
| 3.00 | −0.78 | −0.74 |
| 3.10 | −0.61 | −0.48 |
| 3.20 | −0.39 | −0.05 |
| 3.30 | −0.17 | 0.61 |
| 3.40 | 0.01 | 1.40 |
| 3.50 | 0.12 | 1.90 |
| 3.60 | 0.13 | 1.81 |
| 3.70 | 0.09 | 1.32 |
| 3.80 | 0.03 | 0.79 |
| 3.90 | −0.06 | 0.38 |
| 4.00 | −0.14 | 0.10 |
| 4.10 | −0.18 | −0.05 |
| 4.20 | −0.12 | −0.11 |
| 4.30 | −0.02 | −0.12 |
| 4.40 | 0.08 | −0.16 |
| 4.50 | 0.14 | −0.25 |
| 4.60 | 0.18 | −0.37 |
| 4.70 | 0.19 | −0.49 |
| 4.80 | 0.15 | −0.61 |
| 4.90 | 0.07 | −0.69 |
| 5.00 | −0.03 | −0.74 |
| 5.10 | −0.11 | −0.74 |
| 5.20 | −0.10 | −0.66 |
| 5.30 | −0.03 | −0.51 |
| 5.40 | 0.06 | −0.33 |
| 5.50 | 0.15 | −0.12 |
| 5.60 | 0.24 | 0.08 |
| 5.70 | 0.31 | 0.26 |
| 5.80 | 0.35 | 0.37 |
| 5.90 | 0.35 | 0.41 |
| 6.00 | 0.31 | 0.39 |
| 6.10 | 0.23 | 0.35 |
| 6.20 | 0.13 | 0.29 |
| 6.30 | 0.03 | 0.26 |
| 6.40 | −0.03 | 0.25 |
| 6.50 | −0.05 | 0.26 |
| 6.60 | −0.04 | 0.28 |
| 6.70 | −0.03 | 0.29 |
| 6.80 | −0.01 | 0.30 |
| 6.90 | 0.02 | 0.28 |
| 7.00 | 0.02 | 0.24 |
| 7.10 | −0.01 | 0.16 |
| 7.20 | −0.07 | 0.06 |
| 7.30 | −0.14 | −0.05 |
| 7.40 | −0.20 | −0.14 |
| 7.50 | −0.24 | −0.20 |
| 7.60 | −0.27 | −0.21 |
| 7.70 | −0.28 | −0.20 |
| 7.80 | −0.29 | −0.19 |
| 7.90 | −0.31 | −0.21 |
| 8.00 | −0.34 | −0.24 |

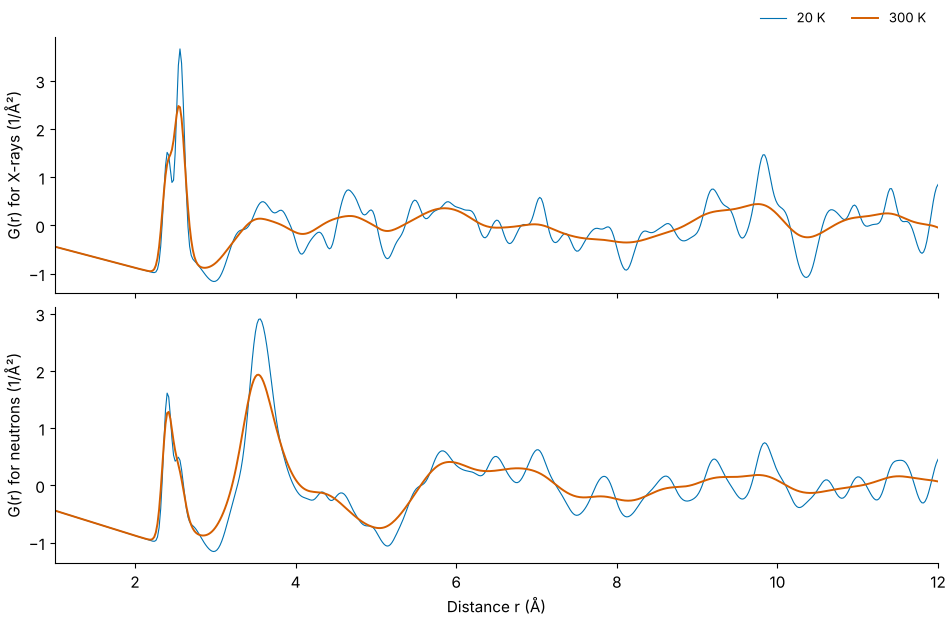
The reduced pair distribution function of S153 at 20 and 300 K, weighted for X-rays and for neutrons. The peaks' widths come from harmonic vibration alone, with no instrument's blur.

#### Kinetic energies and isotopes

An atom's kinetic energy K is half of its share of every mode's energy, and its mean force constant is its mass times its mean square angular frequency. K exceeds the classical 3kT/2 by an amount that, when hot, goes as the force constant over the mass, so among one element's sites the stiffest draws the heavy isotopes most. Modes too soft to count elsewhere are given their classical energy here. For a nominal isotope one unit heavier than the element's mean mass m, whether or not it has one, ln β = (K/kT − 3/2)/(m + 1), to first order in the mass. For the first site below at 300 K that is (41.225/25.852 − 1.5)/(35.45 + 1) = 2.60×10⁻³. Between two phases at equilibrium the difference of their 1000 ln β is the vibrational part of the fractionation, per thousand. In the heaviest elements the nucleus's size matters more.

| Element | Atoms | Nearest neighbour (Å) | K at 20 K (meV) | K at 300 K | K at 600 K | Force constant (N/m) | 1000 ln β at 300 K | At 600 K |
| --- | --- | --- | --- | --- | --- | --- | --- | --- |
| Cl | 1 | 2.425 | 15.122 | 41.225 | 78.802 | 70 | 2.60 | 0.66 |
| Cl | 1 | 2.394 | 14.765 | 41.287 | 78.837 | 73 | 2.66 | 0.68 |
| Cl | 1 | 2.505 | 15.997 | 41.366 | 78.869 | 74 | 2.75 | 0.70 |
| Cl | 1 | 2.391 | 14.165 | 41.202 | 78.795 | 70 | 2.57 | 0.66 |
| Cl | 1 | 2.448 | 15.642 | 41.317 | 78.847 | 73 | 2.69 | 0.69 |
| Cl | 1 | 2.419 | 15.421 | 41.356 | 78.869 | 74 | 2.74 | 0.70 |
| Cl | 1 | 2.431 | 13.475 | 40.946 | 78.661 | 63 | 2.30 | 0.59 |
| Cl | 1 | 2.604 | 14.043 | 40.706 | 78.531 | 55 | 2.05 | 0.52 |
| Cl | 1 | 2.399 | 13.223 | 40.915 | 78.647 | 62 | 2.27 | 0.58 |
| Cl | 1 | 2.378 | 13.854 | 41.174 | 78.783 | 70 | 2.54 | 0.65 |
| Cl | 1 | 2.510 | 12.637 | 40.595 | 78.478 | 52 | 1.93 | 0.49 |
| Cl | 1 | 2.395 | 13.926 | 41.148 | 78.768 | 69 | 2.52 | 0.64 |
| Cl | 1 | 2.400 | 14.061 | 41.161 | 78.774 | 69 | 2.53 | 0.65 |
| Cl | 1 | 2.397 | 14.158 | 41.219 | 78.804 | 71 | 2.59 | 0.66 |
| Cl | 1 | 2.542 | 12.671 | 40.557 | 78.458 | 51 | 1.89 | 0.48 |
| Cl | 1 | 2.520 | 13.108 | 40.636 | 78.498 | 53 | 1.97 | 0.50 |
| Cl | 1 | 2.376 | 14.147 | 41.220 | 78.806 | 71 | 2.59 | 0.66 |
| Cl | 1 | 2.384 | 13.967 | 41.191 | 78.791 | 70 | 2.56 | 0.66 |
| Cl | 1 | 2.459 | 13.421 | 40.907 | 78.640 | 61 | 2.26 | 0.58 |
| Cl | 1 | 2.419 | 14.405 | 41.123 | 78.751 | 68 | 2.49 | 0.63 |
| Cl | 1 | 2.536 | 14.060 | 40.797 | 78.579 | 58 | 2.14 | 0.54 |
| Cl | 1 | 2.398 | 14.773 | 41.279 | 78.833 | 72 | 2.65 | 0.68 |
| Cl | 1 | 2.416 | 16.411 | 41.680 | 79.036 | 84 | 3.08 | 0.79 |
| Cl | 1 | 2.405 | 14.057 | 41.129 | 78.757 | 68 | 2.49 | 0.64 |
| Cl | 1 | 2.457 | 13.402 | 40.819 | 78.593 | 59 | 2.17 | 0.55 |
| Cl | 1 | 2.397 | 14.540 | 41.290 | 78.841 | 73 | 2.67 | 0.68 |
| Cl | 1 | 2.383 | 14.313 | 41.268 | 78.830 | 72 | 2.64 | 0.68 |
| K | 1 | 3.096 | 8.205 | 39.439 | 77.888 | 21 | 0.64 | 0.16 |
| K | 1 | 3.159 | 8.247 | 39.433 | 77.885 | 20 | 0.63 | 0.16 |
| Ag | 1 | 2.700 | 6.113 | 39.183 | 77.760 | 35 | 0.14 | 0.04 |
| Ag | 1 | 2.510 | 6.494 | 39.342 | 77.841 | 49 | 0.20 | 0.05 |
| Sn | 1 | 2.405 | 12.588 | 40.872 | 78.625 | 203 | 0.68 | 0.17 |
| Sn | 1 | 2.383 | 13.156 | 41.013 | 78.699 | 217 | 0.72 | 0.18 |
| Sn | 1 | 2.395 | 12.859 | 40.918 | 78.649 | 207 | 0.69 | 0.18 |
| Sn | 1 | 2.378 | 13.160 | 41.023 | 78.704 | 218 | 0.73 | 0.19 |
| Sn | 1 | 2.399 | 12.750 | 40.884 | 78.632 | 204 | 0.68 | 0.17 |
| Sn | 1 | 2.520 | 9.112 | 39.854 | 78.101 | 103 | 0.35 | 0.09 |
| Sn | 1 | 2.459 | 9.726 | 40.086 | 78.221 | 126 | 0.42 | 0.11 |
| Sn | 1 | 2.384 | 13.359 | 41.098 | 78.743 | 225 | 0.75 | 0.19 |
| Sn | 1 | 2.376 | 11.905 | 40.660 | 78.516 | 182 | 0.61 | 0.16 |
| Au | 1 | 2.573 | 7.077 | 39.383 | 77.861 | 95 | 0.12 | 0.03 |
| Au | 1 | 2.536 | 6.510 | 39.316 | 77.827 | 85 | 0.11 | 0.03 |
| Au | 1 | 2.538 | 6.503 | 39.349 | 77.844 | 90 | 0.11 | 0.03 |
| Tl | 1 | 3.213 | 3.949 | 38.896 | 77.615 | 19 | 0.02 | 0.01 |
| Tl | 1 | 3.150 | 3.796 | 38.883 | 77.609 | 17 | 0.02 | 0.00 |

### Limits

As a test, six supercells were drawn from the harmonic phonons' own distribution of displacements, with zero-point motion. This is the rms force that the harmonic constants miss in them, as a share of the whole, at the first of 100, 300 and 600 K where it passes 40%. The test's supercell is smaller than the phonons', and has harmonic constants of its own. A large share need not shift an element's mean frequency much.

| T (K) | All atoms of S153 | Cl | K | Ag | Sn | Au | Tl |
| --- | --- | --- | --- | --- | --- | --- | --- |
| 100 | 26% | 26% | 45% | 68% | 21% | 20% | 58% |
| 300 | 52% | 55% | 85% | 77% | 36% | 35% | 58% |

The motion is harmonic, so the peaks are symmetric. These values have no error bar of their own. For these phonons DFT's structure of S153 was relaxed afresh in the learned potential, which changed it by 0.5% in volume and up to 0.55 Å in an atom's place. The phonons are those of the result, which can differ from the search's structure too. In S153 52% of the rms force at 300 K isn't harmonic, so its values at that temperature and above are rough. For Ag in S153 68% of the rms force isn't harmonic at 100 K, so that element's motion is rough from there. No separate long-range electric term is added to the phonons, so the splitting of longitudinal from transverse optical modes is missing at Γ and rough near it. The Tl–Cl shell has no clear end, as the next distance after 4.123 Å is 4.433 Å.

## Optical properties of K2Tl2Ag2Sn9Au3Cl27 in polymorph S153

It is one ordered structure, in space group P1.

#### Set-up

The cell has 45 atoms, and these vectors in Å, which fix the axes x, y and z and all fractional coordinates: a₁ = (9.8446, -0.0205, 0.1086); a₂ = (2.4534, 11.1591, 0.1093); a₃ = (1.2720, 2.0559, 11.6638). The ground state is that of r²SCAN+rVV10 in VASP, at 600 eV on a 2×2×2 mesh, with 458 valence electrons.

```
       N       E                     dE             d eps       ncg     rms          rms(c)
DAV:   1    -0.731902932831E+03   -0.73190E+03   -0.97446E+00  7512   0.271E+01    0.702E+00
DAV:   2    -0.732022918188E+03   -0.11999E+00   -0.29374E+00  8640   0.138E+01    0.440E+00
DAV:   3    -0.731980927549E+03    0.41991E-01   -0.37639E-01  6880   0.851E+00    0.182E+00
DAV:   4    -0.732031178032E+03   -0.50250E-01   -0.53382E-01  8696   0.257E+00    0.123E+00
DAV:   5    -0.732026517063E+03    0.46610E-02   -0.51794E-02  8520   0.221E+00    0.866E-01
DAV:   6    -0.732023326561E+03    0.31905E-02   -0.10531E-02  7896   0.103E+00    0.454E-01
DAV:   7    -0.732022857068E+03    0.46949E-03   -0.17696E-02  8368   0.718E-01    0.104E-01
DAV:   8    -0.732023215281E+03   -0.35821E-03   -0.47028E-03  7952   0.463E-01    0.114E-01
DAV:   9    -0.732023025230E+03    0.19005E-03   -0.43675E-04  6536   0.177E-01    0.670E-02
DAV:  10    -0.732022998980E+03    0.26251E-04   -0.21984E-04  4360   0.235E-01    0.220E-02
DAV:  11    -0.732023004845E+03   -0.58655E-05   -0.47907E-04  5968   0.640E-02    0.444E-02
DAV:  12    -0.732023000154E+03    0.46910E-05   -0.27909E-05  3688   0.940E-02
   1 F= -.73202300E+03 E0= -.73202300E+03  d E =-.374814E-29
```

Its density was then held while many empty bands were found on other meshes. ε₂ is the sum of the squared dipoles of all the vertical transitions at each energy, integrated by tetrahedra, and ε₁ follows from it by the Kramers–Kronig relation. This treats electrons and holes as independent, so it has no excitons, no local fields and no transitions that need a phonon. These are the optical run's main settings.

```
ENCUT = 600
NBANDS = 581
ISMEAR = -5
SIGMA = 0.03
METAGGA = R2SCAN
LUSE_VDW = True
BPARAM = 11.95
CPARAM = 0.0093
ICHARG = 11
LOPTICS = True
OMEGAMAX = 120
NEDOS = 12001
CSHIFT = 1e-06
```

#### Convergence

On the 2×2×2 mesh VASP's real part begins with the static tensor:

```
  frequency dependent      REAL DIELECTRIC FUNCTION (independent particle, no local field effects) density-density
     E(ev)        X           Y           Z          XY          YZ          ZX
    0.000000    4.340115    4.752041    4.362403    0.227535   -0.146071   -0.013839
```

On the 3×2×2 mesh VASP's real part begins with the static tensor:

```
  frequency dependent      REAL DIELECTRIC FUNCTION (independent particle, no local field effects) density-density
     E(ev)        X           Y           Z          XY          YZ          ZX
    0.000000    4.350809    4.767138    4.376600    0.230560   -0.152482   -0.017083
```

| Mesh | Distinct points | Bands | Complete to (eV) | Least direct gap (eV) | ε₁(0) along x | Along y | Along z | Mean |
| --- | --- | --- | --- | --- | --- | --- | --- | --- |
| 2×2×2 | 8 | 592 | 23.87 | 2.411 | 4.340 | 4.752 | 4.362 | 4.485 |
| 3×2×2 | 8 | 592 | 23.89 | 2.411 | 4.351 | 4.767 | 4.377 | 4.498 |

A run is complete up to its top band's lowest level, measured from the valence top. VASP rounds the number of bands up to suit its processors, so two meshes can have unlike numbers. The finer mesh is the one used from here on. As a check, the static limit was also summed directly from the dipoles at the mesh's points, as ε = 1 + (8π e²/V) Σ w r²/ΔE, where r² is the squared dipole as a mean over x, y and z, with e² = 14.400 eV Å, V = 1278.72 Å³ and w each point's weight with its spins. That gives 4.484, against 4.498 from VASP. Up to 21 eV, where both runs are complete, this sum is 4.402 on the coarser mesh and 4.402 on the finer. The table shows how this sum and the oscillator strengths build up with the transitions' energy.

| Up to (eV) | ε₁(0) so far | Electrons' worth of strength |
| --- | --- | --- |
| 3 | 1.252 | 1.70 |
| 4 | 1.635 | 5.87 |
| 5 | 2.078 | 14.26 |
| 6 | 2.486 | 25.72 |
| 7 | 2.913 | 42.46 |
| 8 | 3.219 | 58.34 |
| 9 | 3.439 | 73.01 |
| 10 | 3.617 | 87.83 |
| 12 | 3.930 | 122.86 |
| 14 | 4.142 | 155.70 |
| 16 | 4.266 | 181.42 |
| 18 | 4.337 | 200.26 |
| 20 | 4.383 | 215.62 |
| 22 | 4.419 | 230.44 |
| 24 | 4.441 | 241.22 |
| 26 | 4.457 | 250.02 |
| 28 | 4.465 | 255.49 |
| 30 | 4.468 | 258.07 |
| all | 4.484 | 281.57 |

A complete set of bands would give about the cell's 458 electrons, so 176 are missing, all in transitions above 23.89 eV. One electron's strength at the energy ΔE adds (4π e² ħ²/mV)/ΔE² = 1.08 eV²/ΔE² to the static permittivity. So the permittivity here is too low, by at most 176 × 1.08/23.89² = 0.33, and by less as far as those transitions lie higher.

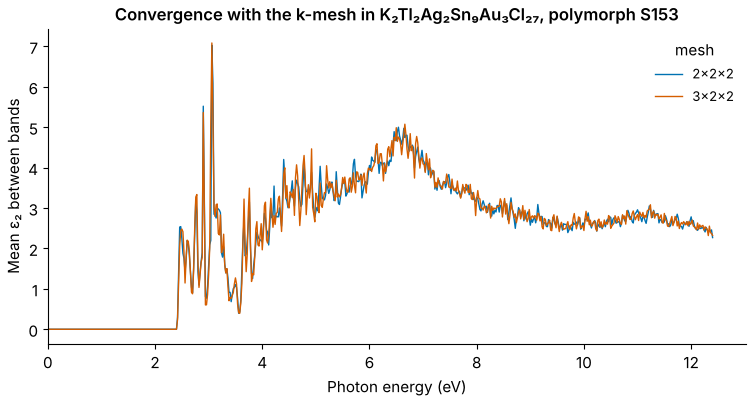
The mean ε₂ of transitions between bands on each k-mesh, as calculated, with no shift and no further smoothing.

#### The gap

The band edges were sought on the finer mesh and in a further run at the held density, at Γ and at the band edges' own points. These are VASP's levels in eV round the gap, where the edges and the least direct gap lie.

```
 k-point     2 :       0.0000    0.5000    0.5000
  band No.  band energies     occupation
    228       1.2699      2.00000
    229       1.4611      2.00000
    230       3.9165      0.00000
    231       4.0473      0.00000
 k-point     1 :       0.0000    0.0000    0.0000
  band No.  band energies     occupation
    228       1.2619      2.00000
    229       1.4408      2.00000
    230       3.8523      0.00000
    231       3.9596      0.00000
```

So r²SCAN+rVV10 has the valence top at (0, 0.5, 0.5) and the conduction bottom at Γ, and its gap is 3.8523 − 1.4611 = 2.391 eV. The least direct gap is 2.412 eV, at Γ.

A semilocal functional tends to make gaps too narrow, so the levels were calculated again in the hybrid HSE06. A gap needs fewer k-points than a spectrum does. It was run at 500 eV on a 2×2×1 mesh, with the band edges' own points added at no weight where the mesh lacks them. r²SCAN was run first with the same settings and no rVV10, to give the starting orbitals and a gap to compare with.

```
 k-point     5 :       0.0000    0.5000    0.5000
  band No.  band energies     occupation
    228       1.2807      2.00000
    229       1.4758      2.00000
    230       3.9406      0.00000
    231       4.0690      0.00000
 k-point     1 :       0.0000    0.0000    0.0000
  band No.  band energies     occupation
    228       1.2738      2.00000
    229       1.4556      2.00000
    230       3.8778      0.00000
    231       3.9837      0.00000
```

Its gap is 3.8778 − 1.4758 = 2.402 eV, and its least direct gap among these few points 2.422 eV. The hybrid then took these settings and cycles.

```
ENCUT = 500
NBANDS = 256
GGA = PE
LHFCALC = True
HFSCREEN = 0.20787
PRECFOCK = Fast
```

```
       N       E                     dE             d eps       ncg     rms          rms(c)
DAV:   1    -0.169223362196E+03   -0.16922E+03   -0.99421E+00  4304   0.160E+01    0.745E+00
DAV:   2    -0.169413890122E+03   -0.19053E+00   -0.14539E+00  5120   0.708E+00    0.649E+00
DAV:   3    -0.169432338946E+03   -0.18449E-01   -0.10749E-01  4640   0.217E+00    0.505E+00
DAV:   4    -0.169437314747E+03   -0.49758E-02   -0.23667E-02  3904   0.115E+00    0.378E+00
DAV:   5    -0.169440104182E+03   -0.27894E-02   -0.65731E-03  2432   0.677E-01    0.285E+00
DAV:   6    -0.169441666472E+03   -0.15623E-02   -0.26287E-03  1856   0.558E-01    0.212E+00
DAV:   7    -0.169442636325E+03   -0.96985E-03   -0.22780E-03  1856   0.536E-01    0.158E+00
DAV:   8    -0.169443286621E+03   -0.65030E-03   -0.17927E-03  1760   0.525E-01    0.120E+00
DAV:   9    -0.169443738699E+03   -0.45208E-03   -0.16528E-03  1760   0.538E-01    0.910E-01
DAV:  10    -0.169444078093E+03   -0.33939E-03   -0.15969E-03  1664   0.501E-01
   1 F= -.16944408E+03 E0= -.16944408E+03  d E =-.166350E-74
```

These are its levels at every point that was run.

```
 k-point     1 :       0.0000    0.0000    0.0000
  band No.  band energies     occupation
    228       0.9230      2.00000
    229       1.1201      2.00000
    230       4.1576      0.00000
    231       4.2509      0.00000
 k-point     2 :       0.5000    0.0000    0.0000
  band No.  band energies     occupation
    228       0.8364      2.00000
    229       1.0417      2.00000
    230       4.2260      0.00000
    231       4.2879      0.00000
 k-point     3 :       0.0000    0.5000    0.0000
  band No.  band energies     occupation
    228       0.9969      2.00000
    229       1.1321      2.00000
    230       4.2414      0.00000
    231       4.3497      0.00000
 k-point     4 :       0.5000    0.5000    0.0000
  band No.  band energies     occupation
    228       0.9015      2.00000
    229       1.0458      2.00000
    230       4.2378      0.00000
    231       4.3697      0.00000
 k-point     5 :       0.0000    0.5000    0.5000
  band No.  band energies     occupation
    228       0.9380      2.00000
    229       1.1485      2.00000
    230       4.2037      0.00000
    231       4.3684      0.00000
```

The valence top lies at (0, 0.5, 0.5) and the conduction bottom at Γ, so the gap is 4.1576 − 1.1485 = 3.009 eV. Among these points the least direct gap is 3.038 eV, at Γ. At the same settings the hybrid thus changes the gap by +0.607 eV. Those settings, with no rVV10, a lower cutoff and fewer points, take the gap from r²SCAN+rVV10's 2.391 to 2.402 eV, which no error bar here covers. Against the gap of the spectrum's own bands, HSE06's lies 3.0091 − 2.3912 = 0.6179 eV higher. Moving all their empty levels up by that puts their least direct gap at 2.412 + 0.618 = 3.03 eV.

For an error bar both were run again on a 1×1×1 mesh. First r²SCAN, then HSE06:

```
 k-point     2 :       0.0000    0.5000    0.5000
  band No.  band energies     occupation
    228       1.2814      2.00000
    229       1.4800      2.00000
    230       3.9460      0.00000
    231       4.0724      0.00000
 k-point     1 :       0.0000    0.0000    0.0000
  band No.  band energies     occupation
    228       1.2683      2.00000
    229       1.4600      2.00000
    230       3.8805      0.00000
    231       3.9882      0.00000
```

```
 k-point     2 :       0.0000    0.5000    0.5000
  band No.  band energies     occupation
    228       0.9394      2.00000
    229       1.1428      2.00000
    230       4.2089      0.00000
    231       4.3658      0.00000
 k-point     1 :       0.0000    0.0000    0.0000
  band No.  band energies     occupation
    228       0.9095      2.00000
    229       1.1140      2.00000
    230       4.1703      0.00000
    231       4.2628      0.00000
```

Here the gaps are 3.8805 − 1.4800 = 2.401 eV and 4.1703 − 1.1428 = 3.027 eV, so the hybrid's change is +0.627 eV. HSE06's gaps on the two meshes differ by |3.0091 − 3.0275| = 0.0184 eV.

Heavy atoms' orbitals make up part of the band edges, so r²SCAN was also run with spinors and spin–orbit coupling, self-consistently on a 2×1×1 mesh with the band edges' own points added. These are the edges without the coupling, and then with it, where each level holds one electron.

```
 k-point     3 :       0.0000    0.5000    0.5000
  band No.  band energies     occupation
    228       1.2801      2.00000
    229       1.4753      2.00000
    230       3.9419      0.00000
    231       4.0708      0.00000
 k-point     1 :       0.0000    0.0000    0.0000
  band No.  band energies     occupation
    228       1.2730      2.00000
    229       1.4550      2.00000
    230       3.8793      0.00000
    231       3.9847      0.00000
```

```
 k-point     3 :       0.0000    0.5000    0.5000
  band No.  band energies     occupation
    455       1.2999      1.00000
    456       1.2999      1.00000
    457       1.4958      1.00000
    458       1.4958      1.00000
    459       3.9324      0.00000
    460       3.9324      0.00000
    461       4.0635      0.00000
    462       4.0635      0.00000
 k-point     1 :       0.0000    0.0000    0.0000
  band No.  band energies     occupation
    455       1.3003      1.00000
    456       1.3003      1.00000
    457       1.4759      1.00000
    458       1.4759      1.00000
    459       3.8703      0.00000
    460       3.8703      0.00000
    461       3.9779      0.00000
    462       3.9779      0.00000
```

The gap goes from 3.8793 − 1.4753 = 2.404 eV to 3.8703 − 1.4958 = 2.374 eV, a change of -0.030 eV. Added to HSE06's gap, that gives 2.98 eV. The spectrum below leaves the coupling out.

#### Which transitions are allowed

A transition's oscillator strength along an axis is f = ΔE |r|² / (ħ²/2m), with r the dipole between its two states, read from VASP's file WAVEDER. It is added up over degenerate levels, for one spin. ħ²/2m is 3.810 eV Å². Here and below, physical constants are CODATA's. V1 is the highest filled band and C1 the lowest empty one. Here a transition counts as allowed if f reaches 0.05 along some axis, as forbidden if it stays under 0.001, and as weak in between. These are the lowest at the points of the further run, among those from at most the 11 highest filled bands to at most the 7 lowest empty ones, with r²SCAN+rVV10's own energies.

At Γ:

| ΔE (eV) | From | To | r² along x, y, z (Å²) | f along x | f along y | f along z | Kind |
| --- | --- | --- | --- | --- | --- | --- | --- |
| 2.412 | V1 (Cl p 34%, Au d 27% and Sn s 21%) | C1 (Sn s 29%, Cl p 24%, Au s 20% and Sn p 13%) | 0.3438, 0.1608, 0.0792 | 0.2176 | 0.1017 | 0.0501 | allowed |
| 2.519 | V1 (Cl p 34%, Au d 27% and Sn s 21%) | C2 (Sn s 32%, Cl p 28%, Au s 18% and Sn p 11%) | 0.7819, 0.0274, 0.4472 | 0.5169 | 0.0181 | 0.2956 | allowed |
| 2.590 | V2 (Cl p 35%, Au d 25%, Sn s 18% and Sn p 11%) | C1 (Sn s 29%, Cl p 24%, Au s 20% and Sn p 13%) | 0.0164, 0.0198, 0.0013 | 0.0112 | 0.0135 | 0.0008 | weak |
| 2.698 | V2 (Cl p 35%, Au d 25%, Sn s 18% and Sn p 11%) | C2 (Sn s 32%, Cl p 28%, Au s 18% and Sn p 11%) | 0.0114, 0.0014, 0.0115 | 0.0081 | 0.0010 | 0.0081 | weak |
| 2.717 | V3 (Cl p 39%, Ag d 29% and Sn s 14%) | C1 (Sn s 29%, Cl p 24%, Au s 20% and Sn p 13%) | 0.0021, 0.4421, 0.0039 | 0.0015 | 0.3153 | 0.0028 | allowed |
| 2.825 | V3 (Cl p 39%, Ag d 29% and Sn s 14%) | C2 (Sn s 32%, Cl p 28%, Au s 18% and Sn p 11%) | 0.0001, 0.0060, 0.0130 | 0.0001 | 0.0044 | 0.0097 | weak |
| 2.835 | V4 (Cl p 37%, Sn s 16%, Au d 15%, Ag d 14% and Sn p 11%) | C1 (Sn s 29%, Cl p 24%, Au s 20% and Sn p 13%) | 0.0588, 0.3608, 0.1231 | 0.0438 | 0.2685 | 0.0916 | allowed |
| 2.923 | V1 (Cl p 34%, Au d 27% and Sn s 21%) | C3 (Cl p 29%, Sn s 28%, Au s 21% and Sn p 10%) | 0.0446, 0.0010, 0.0478 | 0.0342 | 0.0008 | 0.0366 | weak |
| 2.942 | V4 (Cl p 37%, Sn s 16%, Au d 15%, Ag d 14% and Sn p 11%) | C2 (Sn s 32%, Cl p 28%, Au s 18% and Sn p 11%) | 0.0017, 0.0223, 0.0380 | 0.0013 | 0.0173 | 0.0293 | weak |
| 2.985 | V5 (Cl p 36%, Ag d 27% and Au d 13%) | C1 (Sn s 29%, Cl p 24%, Au s 20% and Sn p 13%) | 0.0001, 0.0604, 0.0292 | 0.0001 | 0.0474 | 0.0228 | weak |
| 3.040 | V6 (Ag d 37%, Cl p 32% and Au d 11%) | C1 (Sn s 29%, Cl p 24%, Au s 20% and Sn p 13%) | 0.0063, 0.4794, 0.0246 | 0.0050 | 0.3824 | 0.0196 | allowed |
| 3.086 | V7 (Ag d 44% and Cl p 32%) | C1 (Sn s 29%, Cl p 24%, Au s 20% and Sn p 13%) | 0.0521, 0.0276, 0.0009 | 0.0422 | 0.0223 | 0.0007 | weak |

At (0, 0.5, 0.5):

| ΔE (eV) | From | To | r² along x, y, z (Å²) | f along x | f along y | f along z | Kind |
| --- | --- | --- | --- | --- | --- | --- | --- |
| 2.455 | V1 (Cl p 34%, Au d 27% and Sn s 21%) | C1 (Sn s 30%, Cl p 27%, Au s 18% and Sn p 13%) | 0.8088, 0.0672, 0.5385 | 0.5212 | 0.0433 | 0.3470 | allowed |
| 2.586 | V1 (Cl p 34%, Au d 27% and Sn s 21%) | C2 (Sn s 31%, Cl p 27%, Au s 21% and Sn p 10%) | 0.0874, 0.0907, 0.0259 | 0.0593 | 0.0616 | 0.0176 | allowed |
| 2.647 | V2 (Cl p 36%, Sn s 20%, Au d 17% and Sn p 12%) | C1 (Sn s 30%, Cl p 27%, Au s 18% and Sn p 13%) | 0.0002, 0.2342, 0.0320 | 0.0001 | 0.1627 | 0.0222 | allowed |
| 2.777 | V2 (Cl p 36%, Sn s 20%, Au d 17% and Sn p 12%) | C2 (Sn s 31%, Cl p 27%, Au s 21% and Sn p 10%) | 0.2218, 0.9443, 0.1614 | 0.1617 | 0.6884 | 0.1177 | allowed |
| 2.781 | V3 (Cl p 32%, Au d 26%, Sn s 15% and Sn p 12%) | C1 (Sn s 30%, Cl p 27%, Au s 18% and Sn p 13%) | 0.0116, 0.4506, 0.0057 | 0.0085 | 0.3289 | 0.0042 | allowed |
| 2.902 | V1 (Cl p 34%, Au d 27% and Sn s 21%) | C3 (Sn s 32%, Cl p 30% and Au s 21%) | 0.1297, 0.0001, 0.0391 | 0.0988 | 0.0001 | 0.0298 | allowed |
| 2.912 | V3 (Cl p 32%, Au d 26%, Sn s 15% and Sn p 12%) | C2 (Sn s 31%, Cl p 27%, Au s 21% and Sn p 10%) | 0.0303, 0.0472, 0.0000 | 0.0231 | 0.0360 | 0.0000 | weak |
| 2.985 | V4 (Ag d 51% and Cl p 31%) | C1 (Sn s 30%, Cl p 27%, Au s 18% and Sn p 13%) | 0.0120, 0.2784, 0.0016 | 0.0094 | 0.2181 | 0.0012 | allowed |
| 3.005 | V5 (Cl p 42%, Ag d 18%, Sn s 18% and Sn p 11%) | C1 (Sn s 30%, Cl p 27%, Au s 18% and Sn p 13%) | 0.0004, 0.0302, 0.0244 | 0.0003 | 0.0238 | 0.0193 | weak |
| 3.093 | V2 (Cl p 36%, Sn s 20%, Au d 17% and Sn p 12%) | C3 (Sn s 32%, Cl p 30% and Au s 21%) | 0.0116, 0.0725, 0.0022 | 0.0094 | 0.0589 | 0.0018 | allowed |
| 3.116 | V4 (Ag d 51% and Cl p 31%) | C2 (Sn s 31%, Cl p 27%, Au s 21% and Sn p 10%) | 0.0007, 0.0457, 0.0908 | 0.0006 | 0.0374 | 0.0743 | allowed |
| 3.124 | V6 (Ag d 55% and Cl p 33%) | C1 (Sn s 30%, Cl p 27%, Au s 18% and Sn p 13%) | 0.0000, 0.0127, 0.0000 | 0.0000 | 0.0104 | 0.0000 | weak |

The lowest transition, at Γ, goes from Cl p 34%, Au d 27% and Sn s 21% to Sn s 29%, Cl p 24%, Au s 20% and Sn p 13%. It is allowed, with f = 0.218 along x.

#### The spectrum

These are rows of VASP's imaginary part, every 0.1 eV and then every 0.5, on the 3×2×2 mesh, from just under the gap, before any shift.

```
  frequency dependent IMAGINARY DIELECTRIC FUNCTION (independent particle, no local field effects) density-density
     E(ev)      X         Y         Z        XY        YZ        ZX
    2.200000    0.000000    0.000000    0.000000    0.000000    0.000000    0.000000
    2.300000    0.000000    0.000000    0.000000    0.000000    0.000000    0.000000
    2.400000    0.000000    0.000000    0.000000    0.000000    0.000000    0.000000
    2.500000    3.786040    0.630653    3.075432    1.060454    0.783811    3.237764
    2.600000    2.918791    1.875857    1.975139   -0.396653   -1.285501    1.720868
    2.700000    0.564524    1.530796    0.192356    0.504486   -0.220386   -0.199601
    2.800000    0.771376    3.136607    0.625449    1.152903   -0.841233   -0.395280
    2.900000    9.372363    4.283610    5.927501    1.553010   -0.688191    6.116933
    3.000000    0.865528    2.562973    0.512748    1.088752   -0.141914   -0.171997
    3.100000    1.656001    5.165712    1.303045    2.461209   -1.426760   -1.022123
    3.200000    1.497676    3.176724    2.014575    1.215480   -0.823340   -1.465531
    3.300000    0.694348    2.686642    1.053934    0.809233   -0.267625   -0.462723
    3.400000    0.520817    1.024875    0.838658    0.372695   -0.528410   -0.347470
    3.500000    0.880631    2.092232    0.954627    1.111473   -0.208711   -0.093329
    3.600000    0.386589    0.837600    0.702616    0.163396   -0.192191   -0.095327
    3.700000    0.572988    2.162569    1.222473    0.175568   -0.192443   -0.200550
    3.800000    0.800251    1.192102    1.433952    0.215919   -0.318695    0.074035
    3.900000    1.951745    3.356552    2.901916    0.821031   -0.713666   -0.223903
    4.000000    1.910677    2.744237    1.645021   -0.126507   -0.078301    0.157605
    4.100000    1.635890    3.019675    1.792413    0.401591   -0.228020    0.146888
    4.200000    2.478427    2.948744    1.864894   -0.061250    0.072062    0.569041
    4.300000    2.773133    4.192733    2.812932    0.203535    0.129945   -0.119757
    4.400000    3.003967    3.884370    4.058888   -0.189191   -0.174673   -0.909522
    4.500000    3.383047    2.863030    2.354922   -0.047625   -0.026350   -0.550215
    4.600000    2.563582    2.967070    2.648257   -0.921453    0.635373   -0.442000
    4.700000    2.166902    2.560068    2.692150   -0.466011    0.536390   -0.434663
    4.800000    3.739685    3.498164    4.561187   -1.451086    0.736046   -0.692506
    4.900000    3.274599    3.310917    3.760215   -0.866955    0.882082   -0.475888
    5.000000    3.524284    3.021292    4.261797   -0.260050    0.338134    0.275238
    5.100000    2.909525    2.950425    3.327304   -0.237624    0.496468   -0.071869
    5.200000    3.875918    3.542879    5.254546   -0.298729    0.914442    0.354976
    5.300000    3.835314    2.948885    3.929863   -0.187819    0.119330    0.184640
    5.400000    3.554222    2.431975    3.563632   -0.300610    0.130162    0.328609
    5.500000    4.063854    3.155737    4.562025   -0.117680    0.026696   -0.012946
    5.600000    3.690956    3.171197    3.819300    0.013282   -0.192439    0.065008
    5.700000    3.969410    3.672350    4.178355   -0.181003    0.149734   -0.062606
    5.800000    4.409304    3.670841    3.821751    0.465191   -0.092090    0.227460
    5.900000    4.074970    3.371366    4.281526   -0.243058    0.189708   -0.515623
    6.000000    3.856838    3.766214    4.547627    0.416369   -0.173837   -0.302036
    6.100000    4.199876    4.112143    4.187132    0.110242    0.005073   -0.269289
    6.200000    4.771154    4.097119    4.228596    0.460566    0.105855   -0.433639
    6.300000    3.520471    3.752521    4.194964    0.549749   -0.095421   -0.031015
    6.400000    4.189925    4.750833    4.331223    0.251530   -0.493024   -0.620643
    6.500000    4.757123    5.822149    5.065295    0.188423    0.097443   -0.375438
    6.600000    3.989992    4.500045    3.638400    0.446565   -0.033015   -0.269474
    6.700000    4.102822    5.512472    3.542915    0.202459   -0.403727   -0.056200
    6.800000    4.456431    5.092957    4.502002    0.318465   -0.173779   -0.354410
    6.900000    4.608405    5.130499    4.392116   -0.285301   -0.284877   -0.391821
    7.000000    4.032851    4.377744    3.948645   -0.271470    0.287303   -0.305320
    7.100000    4.018612    4.002648    4.109388   -0.107007   -0.149126   -0.341811
    7.200000    3.825482    4.650496    3.641095    0.246057   -0.446641   -0.267917
    7.300000    3.554467    3.881406    3.610626   -0.136749    0.150059   -0.391532
    7.400000    3.742870    3.502127    3.643252   -0.033244   -0.122599   -0.116916
    7.500000    3.319148    4.016262    3.356935    0.199562    0.080704   -0.220193
    7.600000    3.378381    3.718151    3.567575   -0.101887   -0.199287   -0.234733
    7.700000    2.889396    3.427423    3.192895    0.034963   -0.068513    0.224371
    7.800000    3.303855    3.897505    3.809117    0.043777   -0.033496   -0.049071
    7.900000    3.031886    3.160751    3.332217   -0.209280    0.236248   -0.123491
    8.000000    3.149436    3.353997    3.158408    0.107535    0.014361   -0.123996
    8.100000    3.058509    3.022326    3.052846    0.015418   -0.004964   -0.109724
    8.200000    3.229997    2.721264    2.904416   -0.075773   -0.135457    0.123399
    8.300000    2.772255    2.634416    3.205669    0.026637   -0.013101    0.180134
    8.400000    2.938201    3.037232    3.203075    0.018740    0.339733    0.052426
    8.500000    3.204838    2.912881    2.882320   -0.081058    0.132065   -0.034329
    8.600000    2.751026    2.317552    2.714913    0.011011    0.049834    0.152327
    8.700000    3.100899    2.421993    2.669213   -0.002074    0.053762    0.052637
    8.800000    3.311279    2.586085    3.029300   -0.289326    0.044234    0.163337
    8.900000    3.279585    3.099970    3.008571   -0.152957    0.143235   -0.008936
    9.000000    2.648854    2.142088    2.713537   -0.066206    0.105938    0.157355
    9.100000    2.776730    2.499569    2.910335    0.082678    0.068169    0.078287
    9.200000    2.996217    2.459565    3.268005   -0.051254    0.096965    0.487001
    9.300000    2.469964    2.577651    2.730912   -0.092949    0.054580    0.273937
    9.400000    2.340641    2.215867    2.631316   -0.074576    0.124203    0.369948
    9.500000    3.108708    2.541971    3.010282    0.163212    0.081698    0.188417
    9.600000    2.402591    2.391253    2.649191   -0.004892    0.073136    0.223984
    9.700000    2.720038    2.547096    2.663591   -0.073144   -0.103619    0.333112
    9.800000    2.766001    2.615149    2.884468   -0.155584    0.089451   -0.003489
    9.900000    2.712079    2.723780    2.915904   -0.022668    0.126698    0.134483
   10.000000    2.184594    2.398805    2.605639   -0.019806   -0.016892    0.062744
   10.100000    2.425541    2.595159    2.528464    0.016105    0.013593    0.151020
   10.200000    2.548992    2.803266    3.123664   -0.014083    0.281994   -0.028737
   10.300000    2.509522    2.370123    2.715008    0.147701    0.141805   -0.066076
   10.400000    2.552583    2.551410    2.677202    0.142316    0.180209   -0.110489
   10.500000    2.401628    2.400802    2.564472    0.033541    0.051391   -0.158630
   10.600000    2.884437    2.661560    2.624779   -0.107071   -0.072499    0.026519
   10.700000    2.365355    2.623582    2.572070   -0.092144    0.043340   -0.058361
   10.800000    4.028475    2.602862    2.797463   -0.324928   -0.131788    0.136900
   10.900000    2.761015    2.710711    3.012105    0.063826    0.015277    0.022906
   11.000000    2.794019    3.009246    3.008518    0.046953    0.095953   -0.116734
   11.100000    2.816675    2.677645    3.134932   -0.011294    0.055171   -0.059565
   11.200000    3.052436    2.681773    3.042652   -0.130243    0.262153    0.046736
   11.300000    3.169095    2.599222    2.900364   -0.040547    0.033789   -0.159884
   11.400000    2.690256    2.655505    2.838625   -0.000280    0.048191    0.033938
   11.500000    3.112535    2.741114    2.894920   -0.046721    0.193881    0.108570
   11.600000    2.716355    2.689380    2.398338   -0.295969    0.207330   -0.075211
   11.700000    2.644715    2.501923    2.840912   -0.097456    0.218261   -0.036198
   11.800000    2.612480    2.472124    2.637525   -0.290941    0.113099    0.061252
   11.900000    2.468198    2.458404    2.549611   -0.176077    0.000595   -0.091419
   12.000000    2.531906    2.666459    2.753938   -0.075989    0.073802   -0.048214
   12.100000    2.302347    2.439235    2.358672   -0.106688    0.068480    0.081208
   12.200000    2.501886    2.511190    2.515886   -0.064235    0.189610    0.029128
   12.300000    2.645879    2.503124    2.442839   -0.212016    0.220507   -0.112861
   12.400000    2.349106    2.275622    2.319248   -0.125630    0.035056   -0.096143
   12.500000    2.487808    2.282933    2.220467    0.075362    0.042172    0.050360
   13.000000    2.141449    2.007107    2.200063    0.065407    0.066987   -0.025844
   13.500000    1.994248    2.001989    1.685865    0.064018    0.053993   -0.032789
   14.000000    1.729687    1.723382    1.881204    0.006633   -0.073166   -0.002194
   14.500000    1.500326    1.520248    1.495316    0.020973    0.036339   -0.058111
   15.000000    1.479604    1.659282    1.435527    0.039836   -0.113579   -0.054376
   15.500000    1.476212    1.584043    1.447877   -0.029484   -0.108484   -0.052502
   16.000000    1.096181    1.153529    1.159440    0.040311   -0.020120    0.012524
   16.500000    1.001584    1.083212    1.075424    0.073743   -0.101001    0.011018
   17.000000    0.997270    0.908330    0.935880    0.034549   -0.025303   -0.013451
   17.500000    0.887306    0.926181    0.859211    0.012617   -0.022102   -0.036927
   18.000000    0.817901    0.804468    0.828878   -0.013219   -0.007710    0.002429
   18.500000    0.744652    0.725286    0.681961    0.016584    0.017153    0.010689
   19.000000    0.702210    0.656930    0.651439   -0.025857   -0.014351    0.015501
   19.500000    0.742641    0.644146    0.665986   -0.100658   -0.022885    0.008445
   20.000000    0.540131    0.544960    0.534618    0.006335    0.005913    0.020162
   20.500000    0.673239    0.589387    0.623614    0.034911    0.023007   -0.053727
   21.000000    0.576914    0.561335    0.574116    0.054597   -0.056706   -0.025720
   21.500000    0.439759    0.483553    0.531733    0.032365    0.009019    0.005131
   22.000000    0.570877    0.511694    0.567462   -0.033462   -0.023476    0.032781
   22.500000    0.423959    0.401726    0.420436   -0.012974   -0.016934    0.018278
   23.000000    0.367848    0.379911    0.368878   -0.004608    0.010271    0.003635
   23.500000    0.373198    0.332325    0.324868   -0.014724    0.008451   -0.003583
```

Every transition under 30 eV was moved up by the 0.618 eV that brings the gap to HSE06's, with its dipole kept, and ε₁ was found again. That takes the mean static permittivity from 4.50 to 4.17, with principal values from 3.95 to 4.51.

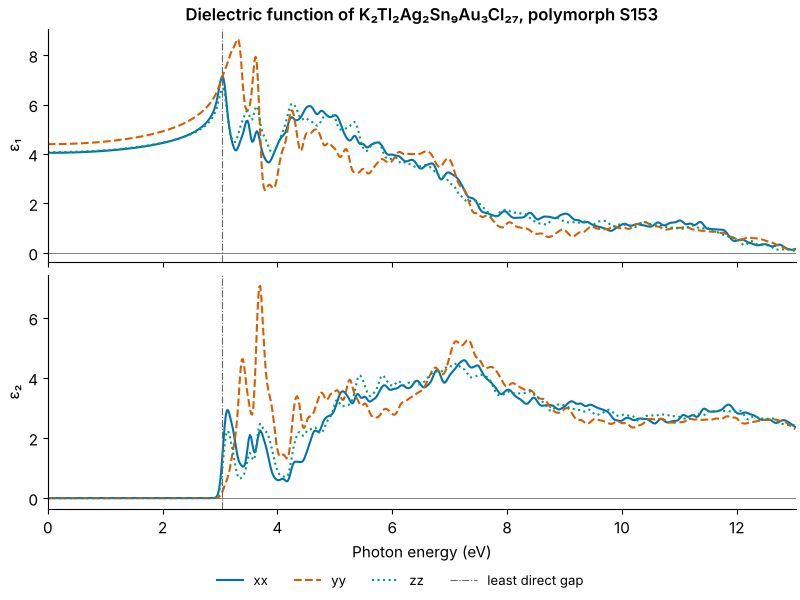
The real (top) and imaginary (bottom) diagonal parts of the dielectric tensor from independent transitions in r²SCAN+rVV10, moved up by 0.62 eV to HSE06's gap, smoothed by 0.05 eV.

The table gives the tensor that results, in the axes above, each value as a mean over 0.02 eV. The complex index is n + ik = √ε, the absorption coefficient is α = 4πk/λ, and the reflectance face on is |(√ε − 1)/(√ε + 1)|². In the table n, k and α are those of the mean of the tensor's diagonal, and R is the mean over its three principal polarisations.

| Energy (eV) | ε₁ xx | ε₁ yy | ε₁ zz | ε₁ xy | ε₁ xz | ε₁ yz | ε₂ xx | ε₂ yy | ε₂ zz | ε₂ xy | ε₂ xz | ε₂ yz | n | k | α (1/µm) | R (%) |
| --- | --- | --- | --- | --- | --- | --- | --- | --- | --- | --- | --- | --- | --- | --- | --- | --- |
| 0.0 | 4.05 | 4.40 | 4.07 | 0.19 | -0.02 | -0.12 | 0.00 | 0.00 | 0.00 | 0.00 | 0.00 | 0.00 | 2.043 | 0.000 | 0.00 | 11.7 |
| 0.5 | 4.07 | 4.42 | 4.09 | 0.19 | -0.02 | -0.13 | 0.00 | 0.00 | 0.00 | 0.00 | 0.00 | 0.00 | 2.048 | 0.000 | 0.00 | 11.8 |
| 1.0 | 4.13 | 4.50 | 4.15 | 0.21 | -0.02 | -0.14 | 0.00 | 0.00 | 0.00 | 0.00 | 0.00 | 0.00 | 2.064 | 0.000 | 0.00 | 12.0 |
| 1.5 | 4.24 | 4.65 | 4.26 | 0.23 | -0.01 | -0.15 | 0.00 | 0.00 | 0.00 | 0.00 | 0.00 | 0.00 | 2.095 | 0.000 | 0.00 | 12.5 |
| 2.0 | 4.44 | 4.91 | 4.46 | 0.29 | 0.01 | -0.19 | 0.00 | 0.00 | 0.00 | 0.00 | 0.00 | 0.00 | 2.146 | 0.000 | 0.00 | 13.2 |
| 2.1 | 4.50 | 4.99 | 4.51 | 0.30 | 0.01 | -0.20 | 0.00 | 0.00 | 0.00 | 0.00 | 0.00 | 0.00 | 2.160 | 0.000 | 0.00 | 13.4 |
| 2.2 | 4.56 | 5.07 | 4.57 | 0.32 | 0.02 | -0.21 | 0.00 | 0.00 | 0.00 | 0.00 | 0.00 | 0.00 | 2.176 | 0.000 | 0.00 | 13.7 |
| 2.3 | 4.64 | 5.16 | 4.63 | 0.34 | 0.03 | -0.22 | 0.00 | 0.00 | 0.00 | 0.00 | 0.00 | 0.00 | 2.194 | 0.000 | 0.00 | 13.9 |
| 2.4 | 4.72 | 5.27 | 4.71 | 0.37 | 0.05 | -0.24 | 0.00 | 0.00 | 0.00 | 0.00 | 0.00 | 0.00 | 2.214 | 0.000 | 0.00 | 14.2 |
| 2.5 | 4.83 | 5.40 | 4.81 | 0.40 | 0.07 | -0.26 | 0.00 | 0.00 | 0.00 | 0.00 | 0.00 | 0.00 | 2.238 | 0.000 | 0.00 | 14.6 |
| 2.6 | 4.96 | 5.55 | 4.92 | 0.44 | 0.10 | -0.28 | 0.00 | 0.00 | 0.00 | 0.00 | 0.00 | 0.00 | 2.267 | 0.000 | 0.00 | 15.0 |
| 2.7 | 5.12 | 5.73 | 5.06 | 0.49 | 0.16 | -0.31 | 0.00 | 0.00 | 0.00 | 0.00 | 0.00 | 0.00 | 2.303 | 0.000 | 0.00 | 15.5 |
| 2.8 | 5.36 | 5.97 | 5.25 | 0.56 | 0.24 | -0.34 | 0.00 | 0.00 | 0.00 | 0.00 | 0.00 | 0.00 | 2.350 | 0.000 | 0.00 | 16.2 |
| 2.9 | 5.74 | 6.28 | 5.56 | 0.68 | 0.43 | -0.38 | 0.00 | 0.00 | 0.00 | 0.00 | 0.00 | 0.00 | 2.421 | 0.000 | 0.00 | 17.1 |
| 3.0 | 6.71 | 6.79 | 6.27 | 0.94 | 1.04 | -0.36 | 0.00 | 0.00 | 0.00 | 0.00 | 0.00 | 0.00 | 2.568 | 0.000 | 0.00 | 19.1 |
| 3.1 | 6.45 | 7.44 | 6.48 | 0.75 | 0.77 | -0.77 | 3.87 | 0.60 | 2.86 | 1.10 | 3.16 | 0.79 | 2.646 | 0.461 | 14.50 | 22.7 |
| 3.2 | 5.09 | 8.60 | 4.94 | 0.88 | -1.43 | -1.57 | 2.49 | 1.13 | 1.77 | -0.74 | 1.90 | -0.96 | 2.517 | 0.357 | 11.58 | 20.8 |
| 3.3 | 3.83 | 8.53 | 4.46 | 1.53 | -1.70 | -0.45 | 0.91 | 1.52 | 0.30 | 0.73 | -0.31 | -0.38 | 2.376 | 0.192 | 6.43 | 15.4 |
| 3.4 | 4.42 | 4.71 | 5.21 | 0.22 | -0.78 | -0.68 | 1.30 | 7.28 | 0.90 | 2.18 | -0.51 | -0.95 | 2.292 | 0.690 | 23.77 | 19.8 |
| 3.5 | 7.97 | 5.94 | 7.17 | 0.79 | 1.48 | -0.31 | 1.39 | 3.87 | 1.21 | 1.04 | 0.16 | -0.97 | 2.681 | 0.401 | 14.24 | 22.1 |
| 3.6 | 5.01 | 8.44 | 5.80 | 1.90 | -2.15 | -1.42 | 0.52 | 1.81 | 0.41 | 0.68 | -0.14 | -0.20 | 2.539 | 0.180 | 6.56 | 17.7 |
| 3.7 | 3.65 | 1.63 | 3.81 | -1.94 | 0.18 | 2.69 | 2.93 | 9.11 | 3.02 | 4.71 | -2.54 | -4.47 | 2.109 | 1.190 | 44.63 | 25.9 |
| 3.8 | 3.65 | 2.36 | 4.54 | -1.65 | 0.10 | 1.56 | 1.60 | 3.49 | 2.01 | 1.33 | -1.44 | -0.98 | 1.969 | 0.601 | 23.14 | 19.2 |
| 3.9 | 3.88 | 2.53 | 3.87 | -1.01 | 0.44 | 1.12 | 0.74 | 3.96 | 2.12 | 0.60 | -0.55 | -0.70 | 1.941 | 0.585 | 23.14 | 16.8 |
| 4.0 | 4.34 | 2.99 | 4.30 | -0.88 | 0.36 | 0.69 | 0.48 | 0.95 | 0.71 | 0.33 | -0.28 | -0.43 | 1.977 | 0.181 | 7.33 | 11.7 |
| 4.1 | 4.82 | 4.51 | 5.08 | -0.63 | 0.45 | 0.90 | 0.86 | 1.75 | 0.81 | 0.84 | -0.29 | -0.28 | 2.206 | 0.258 | 10.72 | 15.4 |
| 4.2 | 5.45 | 5.38 | 5.90 | -0.66 | 0.01 | 0.37 | 0.21 | 0.60 | 0.46 | 0.09 | -0.01 | -0.12 | 2.363 | 0.089 | 3.80 | 16.4 |
| 4.3 | 4.78 | 4.26 | 5.46 | -0.93 | 0.20 | 0.25 | 1.28 | 3.06 | 1.82 | 0.56 | -0.09 | 0.01 | 2.246 | 0.457 | 19.90 | 17.0 |
| 4.4 | 5.09 | 2.24 | 4.61 | -0.77 | 0.21 | 0.15 | 1.25 | 2.51 | 2.40 | 0.27 | 0.05 | -0.37 | 2.057 | 0.499 | 22.23 | 15.5 |
| 4.5 | 6.07 | 5.30 | 5.78 | -0.63 | -0.07 | 0.54 | 1.59 | 2.91 | 3.01 | 0.53 | 0.13 | -0.76 | 2.445 | 0.512 | 23.36 | 19.9 |
| 4.6 | 5.88 | 4.75 | 5.03 | -0.91 | -0.21 | 0.77 | 2.26 | 2.46 | 2.91 | -0.02 | 0.63 | -0.40 | 2.349 | 0.542 | 25.26 | 18.6 |
| 4.7 | 5.03 | 4.76 | 4.56 | -0.37 | -0.21 | 0.57 | 1.54 | 2.99 | 2.07 | 0.06 | 0.05 | -0.41 | 2.241 | 0.491 | 23.40 | 16.8 |
| 4.8 | 5.56 | 3.78 | 5.36 | -0.92 | 0.09 | 0.71 | 2.48 | 3.99 | 2.01 | 0.05 | 0.17 | 0.27 | 2.298 | 0.615 | 29.92 | 18.9 |
| 4.9 | 5.49 | 5.00 | 5.45 | -0.46 | -0.82 | 0.57 | 2.76 | 3.49 | 2.53 | 0.12 | 0.04 | 0.22 | 2.385 | 0.613 | 30.46 | 19.5 |
| 5.0 | 5.83 | 4.90 | 6.33 | -0.98 | -0.78 | 0.42 | 2.75 | 3.15 | 3.32 | -0.21 | -0.77 | -0.23 | 2.465 | 0.623 | 31.58 | 20.3 |
| 5.1 | 5.19 | 3.46 | 4.83 | -1.02 | -0.09 | 0.73 | 3.52 | 3.21 | 2.45 | 0.30 | -0.80 | -0.05 | 2.228 | 0.687 | 35.50 | 18.8 |
| 5.2 | 4.43 | 4.35 | 4.83 | -1.35 | 0.09 | 1.11 | 3.44 | 3.64 | 3.10 | -0.80 | -0.30 | -0.11 | 2.258 | 0.751 | 39.57 | 19.3 |
| 5.3 | 4.15 | 2.34 | 5.00 | -0.12 | 0.23 | 0.36 | 2.51 | 3.77 | 3.08 | -1.01 | -0.68 | 0.74 | 2.095 | 0.745 | 40.01 | 17.7 |
| 5.4 | 4.09 | 2.88 | 5.20 | -0.49 | 0.52 | 0.62 | 4.33 | 3.79 | 4.63 | -1.32 | -1.10 | 0.90 | 2.228 | 0.954 | 52.20 | 21.1 |
| 5.5 | 4.68 | 3.66 | 4.14 | -0.07 | 0.71 | 0.20 | 3.26 | 3.08 | 3.48 | -0.69 | -0.34 | 0.57 | 2.174 | 0.753 | 41.97 | 18.4 |
| 5.6 | 4.70 | 3.19 | 4.54 | 0.37 | 0.77 | -0.15 | 2.72 | 2.66 | 2.82 | -0.31 | -0.09 | 0.32 | 2.134 | 0.641 | 36.36 | 16.9 |
| 5.7 | 4.34 | 3.69 | 4.41 | 0.26 | 0.38 | -0.07 | 3.36 | 2.93 | 4.40 | -0.38 | 0.27 | 0.73 | 2.192 | 0.812 | 46.91 | 19.2 |
| 5.8 | 4.43 | 4.08 | 4.82 | -0.09 | 0.40 | -0.06 | 3.29 | 2.61 | 4.44 | -0.25 | 0.11 | 0.71 | 2.244 | 0.768 | 45.15 | 19.2 |
| 5.9 | 3.91 | 3.60 | 3.93 | 0.38 | 0.36 | -0.61 | 3.87 | 2.87 | 3.79 | -0.46 | 0.24 | 0.20 | 2.121 | 0.828 | 49.50 | 18.9 |
| 6.0 | 4.13 | 3.57 | 3.88 | 0.28 | 0.47 | -0.13 | 4.01 | 2.98 | 3.94 | -0.27 | -0.11 | 0.17 | 2.141 | 0.851 | 51.72 | 19.2 |
| 6.1 | 4.07 | 4.24 | 3.98 | 0.01 | -0.22 | -0.02 | 3.47 | 2.91 | 4.19 | -0.17 | 0.44 | 0.20 | 2.179 | 0.808 | 49.94 | 19.1 |
| 6.2 | 3.57 | 3.85 | 3.81 | 0.57 | -0.18 | -0.30 | 3.59 | 3.14 | 3.46 | -0.18 | 0.02 | -0.01 | 2.098 | 0.809 | 50.87 | 18.3 |
| 6.3 | 3.93 | 4.10 | 3.68 | 0.30 | -0.10 | 0.11 | 3.61 | 3.37 | 3.70 | -0.14 | -0.04 | -0.05 | 2.144 | 0.831 | 53.07 | 19.0 |
| 6.4 | 3.76 | 4.01 | 3.20 | 0.30 | -0.02 | -0.29 | 3.98 | 3.60 | 4.01 | 0.34 | 0.05 | 0.20 | 2.119 | 0.912 | 59.17 | 19.8 |
| 6.5 | 3.46 | 3.93 | 3.72 | 0.23 | -0.42 | 0.00 | 3.76 | 3.55 | 4.05 | -0.17 | -0.13 | 0.18 | 2.121 | 0.892 | 58.79 | 19.6 |
| 6.6 | 3.59 | 4.04 | 3.73 | 0.34 | -0.36 | -0.16 | 4.06 | 3.83 | 4.06 | 0.38 | -0.01 | 0.02 | 2.154 | 0.925 | 61.84 | 20.3 |
| 6.7 | 3.88 | 3.87 | 3.49 | 0.13 | -0.24 | -0.05 | 3.74 | 4.24 | 4.20 | 0.09 | -0.06 | 0.04 | 2.153 | 0.943 | 64.02 | 20.5 |
| 6.8 | 3.35 | 3.29 | 3.36 | 0.15 | -0.58 | -0.10 | 4.37 | 4.06 | 4.02 | 0.27 | -0.12 | 0.28 | 2.080 | 0.998 | 68.77 | 20.7 |
| 6.9 | 3.18 | 3.62 | 3.21 | 0.26 | -0.11 | -0.35 | 3.72 | 4.17 | 4.36 | 0.56 | -0.18 | 0.03 | 2.075 | 0.983 | 68.78 | 20.3 |
| 7.0 | 3.29 | 3.83 | 2.61 | -0.05 | -0.09 | -0.17 | 4.00 | 4.55 | 4.33 | 0.33 | -0.44 | -0.59 | 2.077 | 1.034 | 73.33 | 21.1 |
| 7.1 | 3.16 | 3.09 | 2.91 | -0.05 | -0.02 | 0.05 | 4.20 | 5.38 | 4.53 | 0.27 | -0.30 | -0.08 | 2.081 | 1.131 | 81.36 | 22.7 |
| 7.2 | 2.57 | 2.46 | 2.27 | -0.13 | 0.11 | -0.21 | 4.59 | 5.04 | 4.05 | 0.52 | -0.38 | -0.06 | 1.950 | 1.169 | 85.34 | 22.5 |
| 7.3 | 1.87 | 2.37 | 1.64 | -0.59 | 0.04 | 0.16 | 4.62 | 5.37 | 4.35 | 0.29 | -0.01 | -0.51 | 1.887 | 1.266 | 93.67 | 24.1 |
| 7.4 | 2.06 | 1.34 | 2.24 | -0.26 | 0.01 | 0.34 | 4.30 | 4.84 | 4.15 | 0.16 | -0.35 | -0.15 | 1.829 | 1.211 | 90.82 | 22.9 |
| 7.5 | 1.77 | 1.78 | 2.13 | -0.49 | -0.02 | 0.04 | 4.88 | 4.90 | 4.48 | -0.08 | -0.36 | -0.01 | 1.872 | 1.270 | 96.52 | 24.1 |
| 7.6 | 1.59 | 1.51 | 1.77 | -0.23 | -0.01 | -0.01 | 4.18 | 4.26 | 4.24 | -0.26 | -0.08 | 0.45 | 1.754 | 1.205 | 92.80 | 22.3 |
| 7.7 | 1.57 | 1.25 | 1.48 | 0.14 | 0.20 | 0.04 | 3.95 | 4.27 | 4.15 | -0.03 | -0.29 | -0.09 | 1.703 | 1.211 | 94.48 | 22.4 |
| 7.8 | 1.55 | 1.22 | 1.41 | -0.06 | 0.07 | -0.01 | 3.84 | 4.47 | 3.49 | 0.07 | -0.21 | -0.33 | 1.668 | 1.179 | 93.19 | 21.5 |
| 7.9 | 1.77 | 0.94 | 1.77 | -0.20 | 0.07 | 0.40 | 3.28 | 4.40 | 3.52 | 0.09 | -0.24 | -0.06 | 1.660 | 1.124 | 90.00 | 20.5 |
| 8.0 | 1.74 | 1.17 | 1.87 | -0.20 | 0.25 | 0.03 | 3.67 | 3.75 | 3.54 | -0.01 | -0.10 | -0.15 | 1.671 | 1.094 | 88.68 | 19.9 |
| 8.1 | 1.30 | 1.17 | 1.49 | 0.02 | 0.08 | 0.05 | 3.42 | 3.81 | 3.33 | 0.01 | -0.01 | 0.10 | 1.593 | 1.104 | 90.68 | 19.8 |
| 8.2 | 1.43 | 1.07 | 1.59 | -0.06 | 0.46 | 0.12 | 3.29 | 3.72 | 3.31 | -0.09 | -0.17 | -0.34 | 1.591 | 1.081 | 89.85 | 19.4 |
| 8.3 | 1.29 | 0.95 | 1.54 | -0.19 | 0.40 | 0.03 | 3.11 | 3.51 | 3.42 | 0.12 | 0.14 | -0.04 | 1.555 | 1.076 | 90.53 | 19.3 |
| 8.4 | 1.72 | 1.01 | 1.40 | -0.12 | 0.16 | 0.22 | 3.10 | 3.53 | 3.54 | -0.07 | 0.09 | -0.14 | 1.587 | 1.068 | 90.95 | 19.1 |
| 8.5 | 1.20 | 0.73 | 1.31 | -0.28 | 0.23 | 0.25 | 3.47 | 3.51 | 3.66 | -0.20 | -0.10 | 0.05 | 1.548 | 1.146 | 98.77 | 20.9 |
| 8.6 | 1.49 | 0.89 | 1.18 | 0.01 | 0.09 | 0.14 | 2.77 | 2.88 | 2.92 | -0.03 | 0.03 | 0.00 | 1.463 | 0.976 | 85.10 | 16.8 |
| 8.7 | 1.45 | 0.49 | 1.06 | -0.04 | 0.31 | 0.09 | 3.01 | 2.99 | 2.99 | 0.08 | -0.09 | 0.03 | 1.442 | 1.040 | 91.67 | 18.5 |
| 8.8 | 1.47 | 0.57 | 1.47 | -0.37 | 0.28 | 0.19 | 3.02 | 2.82 | 2.82 | 0.03 | 0.11 | -0.10 | 1.464 | 0.986 | 87.90 | 17.5 |
| 8.9 | 1.58 | 0.88 | 1.46 | -0.10 | 0.13 | 0.06 | 2.87 | 2.86 | 3.37 | 0.04 | 0.09 | 0.08 | 1.518 | 0.999 | 90.14 | 17.4 |
| 9.0 | 1.56 | 1.01 | 1.29 | -0.05 | 0.18 | 0.34 | 2.85 | 3.03 | 3.22 | -0.12 | 0.10 | 0.13 | 1.513 | 1.002 | 91.37 | 17.5 |
| 9.1 | 1.52 | 0.67 | 1.20 | -0.03 | 0.18 | -0.08 | 3.01 | 2.71 | 2.70 | -0.18 | 0.01 | 0.19 | 1.442 | 0.973 | 89.76 | 16.7 |
| 9.2 | 1.11 | 0.58 | 1.12 | -0.04 | 0.27 | 0.10 | 2.99 | 2.54 | 2.81 | -0.13 | 0.19 | -0.07 | 1.391 | 0.999 | 93.15 | 17.4 |
| 9.3 | 1.18 | 0.77 | 1.05 | -0.07 | 0.08 | 0.11 | 3.24 | 2.65 | 2.80 | -0.10 | 0.13 | -0.10 | 1.426 | 1.016 | 95.76 | 17.6 |
| 9.4 | 1.43 | 1.02 | 1.25 | -0.12 | 0.24 | 0.09 | 3.16 | 2.42 | 3.13 | -0.37 | 0.37 | -0.14 | 1.482 | 0.981 | 93.46 | 16.7 |
| 9.5 | 1.06 | 1.11 | 1.01 | 0.06 | -0.09 | 0.07 | 2.84 | 2.55 | 2.82 | -0.12 | 0.24 | 0.19 | 1.414 | 0.968 | 93.20 | 16.3 |
| 9.6 | 1.01 | 0.94 | 1.34 | -0.01 | 0.17 | 0.26 | 3.06 | 2.67 | 3.08 | 0.07 | 0.29 | 0.08 | 1.455 | 1.009 | 98.22 | 17.5 |
| 9.7 | 0.96 | 0.95 | 1.38 | 0.07 | -0.01 | -0.07 | 2.91 | 2.54 | 2.97 | 0.05 | 0.15 | 0.02 | 1.433 | 0.980 | 96.33 | 16.7 |
| 9.8 | 0.79 | 0.96 | 1.14 | -0.18 | 0.22 | 0.00 | 2.75 | 2.43 | 2.90 | -0.01 | 0.12 | 0.05 | 1.383 | 0.974 | 96.74 | 16.6 |
| 9.9 | 0.98 | 1.05 | 1.00 | -0.05 | 0.06 | 0.04 | 2.60 | 2.73 | 2.78 | -0.20 | 0.25 | 0.05 | 1.396 | 0.968 | 97.14 | 16.4 |
| 10.0 | 1.13 | 0.88 | 1.11 | -0.01 | 0.04 | 0.19 | 2.29 | 2.28 | 2.78 | -0.05 | 0.28 | 0.04 | 1.360 | 0.901 | 91.30 | 14.7 |
| 10.1 | 1.25 | 0.95 | 1.14 | -0.02 | -0.04 | -0.06 | 2.54 | 2.53 | 2.56 | 0.17 | 0.24 | 0.14 | 1.394 | 0.912 | 93.33 | 15.0 |
| 10.2 | 1.08 | 1.15 | 1.01 | -0.09 | -0.12 | 0.04 | 2.66 | 2.31 | 2.95 | -0.03 | 0.29 | 0.03 | 1.401 | 0.941 | 97.28 | 15.7 |
| 10.3 | 1.17 | 1.23 | 1.25 | -0.05 | 0.01 | -0.07 | 2.79 | 2.51 | 2.48 | -0.12 | 0.25 | 0.02 | 1.429 | 0.908 | 94.82 | 15.0 |
| 10.4 | 1.19 | 1.34 | 1.35 | -0.13 | -0.36 | 0.06 | 2.63 | 2.45 | 2.67 | -0.05 | 0.17 | 0.18 | 1.447 | 0.893 | 94.14 | 14.9 |
| 10.5 | 1.18 | 1.19 | 1.34 | -0.08 | -0.08 | -0.01 | 2.55 | 2.67 | 2.64 | 0.00 | -0.01 | 0.09 | 1.437 | 0.911 | 96.95 | 15.1 |
| 10.6 | 1.22 | 1.00 | 1.19 | 0.10 | -0.04 | -0.04 | 2.46 | 2.61 | 2.57 | -0.14 | 0.00 | 0.00 | 1.401 | 0.909 | 97.67 | 15.0 |
| 10.7 | 1.03 | 1.02 | 0.99 | 0.05 | 0.02 | -0.03 | 2.74 | 2.68 | 2.88 | -0.09 | -0.02 | 0.08 | 1.407 | 0.983 | 106.56 | 16.7 |
| 10.8 | 1.17 | 1.02 | 1.02 | 0.05 | -0.20 | 0.19 | 2.54 | 2.47 | 2.98 | 0.00 | 0.05 | 0.05 | 1.404 | 0.948 | 103.82 | 15.9 |
| 10.9 | 1.17 | 0.89 | 1.07 | -0.05 | -0.16 | 0.14 | 2.74 | 2.52 | 2.86 | 0.16 | -0.04 | 0.15 | 1.404 | 0.964 | 106.47 | 16.3 |
| 11.0 | 1.37 | 0.98 | 1.00 | -0.06 | -0.14 | 0.14 | 2.61 | 2.68 | 2.79 | 0.12 | -0.03 | 0.11 | 1.420 | 0.948 | 105.70 | 16.0 |
| 11.1 | 0.92 | 1.00 | 0.88 | -0.15 | -0.08 | -0.01 | 2.84 | 2.68 | 2.73 | -0.02 | -0.03 | 0.12 | 1.384 | 0.992 | 111.63 | 17.0 |
| 11.2 | 1.33 | 0.96 | 1.08 | -0.16 | -0.15 | -0.12 | 2.82 | 2.84 | 2.75 | -0.08 | 0.03 | 0.10 | 1.439 | 0.974 | 110.52 | 16.6 |
| 11.3 | 1.05 | 1.02 | 0.96 | -0.22 | -0.03 | 0.09 | 2.52 | 2.59 | 2.75 | -0.14 | -0.13 | 0.12 | 1.382 | 0.948 | 108.54 | 15.9 |
| 11.4 | 1.45 | 0.89 | 0.88 | -0.10 | -0.06 | -0.06 | 2.77 | 2.50 | 2.64 | -0.03 | 0.00 | 0.07 | 1.401 | 0.941 | 108.78 | 15.9 |
| 11.5 | 1.02 | 0.86 | 1.17 | 0.02 | 0.15 | -0.01 | 2.79 | 2.51 | 2.91 | -0.03 | -0.17 | 0.10 | 1.403 | 0.975 | 113.69 | 16.6 |
| 11.6 | 0.91 | 0.98 | 0.86 | -0.02 | 0.02 | -0.01 | 2.95 | 2.62 | 2.80 | -0.15 | 0.02 | 0.15 | 1.388 | 1.005 | 118.12 | 17.3 |
| 11.7 | 0.94 | 0.77 | 0.83 | -0.02 | -0.02 | 0.00 | 2.87 | 2.52 | 3.03 | -0.15 | -0.05 | 0.07 | 1.374 | 1.020 | 120.99 | 17.7 |
| 11.8 | 0.92 | 0.85 | 0.85 | -0.06 | 0.08 | 0.22 | 3.13 | 2.64 | 3.02 | -0.09 | 0.08 | 0.18 | 1.402 | 1.045 | 124.95 | 18.3 |
| 11.9 | 0.63 | 0.64 | 0.67 | 0.03 | -0.05 | -0.03 | 3.20 | 2.61 | 2.83 | -0.13 | -0.19 | 0.07 | 1.342 | 1.073 | 129.45 | 19.1 |
| 12.0 | 0.53 | 0.43 | 0.56 | -0.03 | 0.06 | -0.05 | 2.72 | 2.86 | 2.92 | 0.01 | 0.08 | 0.08 | 1.300 | 1.089 | 132.49 | 19.7 |
| 12.1 | 0.72 | 0.69 | 0.29 | -0.04 | 0.09 | 0.14 | 2.67 | 2.42 | 2.87 | -0.02 | 0.06 | 0.09 | 1.279 | 1.036 | 127.03 | 18.4 |
| 12.2 | 0.41 | 0.78 | 0.38 | -0.14 | -0.06 | 0.06 | 2.80 | 2.42 | 2.44 | -0.23 | -0.09 | 0.22 | 1.251 | 1.020 | 126.13 | 18.1 |
| 12.3 | 0.41 | 0.67 | 0.53 | 0.05 | -0.07 | -0.06 | 2.82 | 2.36 | 2.80 | -0.13 | -0.04 | 0.09 | 1.275 | 1.042 | 129.96 | 18.5 |
| 12.4 | 0.32 | 0.49 | 0.36 | -0.03 | 0.00 | -0.15 | 2.54 | 2.48 | 2.48 | -0.24 | -0.04 | 0.07 | 1.209 | 1.036 | 130.15 | 18.7 |
| 12.5 | 0.36 | 0.44 | 0.29 | 0.09 | 0.10 | -0.09 | 2.61 | 2.59 | 2.66 | -0.22 | -0.14 | -0.04 | 1.226 | 1.068 | 135.32 | 19.5 |
| 12.6 | 0.19 | 0.46 | 0.32 | -0.04 | -0.03 | -0.11 | 2.52 | 2.51 | 2.77 | 0.01 | 0.08 | 0.10 | 1.212 | 1.071 | 136.79 | 19.7 |
| 12.7 | 0.32 | 0.30 | 0.11 | 0.09 | -0.02 | -0.04 | 2.45 | 2.60 | 2.47 | -0.11 | 0.11 | -0.06 | 1.175 | 1.066 | 137.22 | 19.9 |
| 12.8 | 0.25 | 0.25 | 0.17 | 0.08 | -0.03 | -0.07 | 2.61 | 2.45 | 2.54 | -0.16 | 0.01 | 0.13 | 1.176 | 1.077 | 139.72 | 20.2 |
| 12.9 | 0.16 | 0.06 | 0.13 | 0.04 | -0.01 | -0.06 | 2.49 | 2.53 | 2.49 | -0.17 | -0.11 | 0.22 | 1.144 | 1.092 | 142.80 | 20.9 |
| 13.0 | 0.12 | 0.13 | 0.03 | 0.04 | -0.03 | -0.13 | 2.32 | 2.30 | 2.48 | -0.07 | -0.02 | 0.06 | 1.109 | 1.066 | 140.51 | 20.6 |
| 13.5 | 0.11 | 0.04 | -0.07 | 0.13 | -0.12 | -0.02 | 2.15 | 2.18 | 2.16 | -0.05 | 0.05 | 0.06 | 1.047 | 1.034 | 141.47 | 20.4 |
| 14.0 | -0.18 | -0.06 | -0.07 | 0.03 | -0.09 | -0.11 | 2.10 | 1.94 | 2.01 | 0.02 | 0.03 | -0.06 | 0.979 | 1.029 | 146.08 | 21.4 |
| 14.5 | -0.14 | -0.09 | -0.21 | 0.03 | -0.02 | -0.01 | 1.79 | 1.86 | 1.78 | 0.08 | -0.07 | -0.11 | 0.913 | 0.991 | 145.60 | 21.4 |
| 15.0 | -0.14 | -0.03 | -0.13 | 0.07 | 0.01 | -0.07 | 1.66 | 1.61 | 1.61 | -0.05 | 0.01 | 0.01 | 0.875 | 0.930 | 141.39 | 20.1 |
| 15.5 | -0.04 | -0.06 | -0.05 | -0.01 | -0.02 | -0.04 | 1.57 | 1.62 | 1.54 | 0.03 | 0.00 | 0.02 | 0.874 | 0.903 | 141.86 | 19.2 |
| 16.0 | -0.18 | -0.25 | -0.15 | 0.02 | 0.01 | -0.01 | 1.40 | 1.30 | 1.27 | 0.03 | -0.04 | -0.01 | 0.756 | 0.876 | 142.11 | 21.5 |
| 16.5 | -0.21 | -0.18 | -0.19 | -0.03 | 0.05 | -0.01 | 1.19 | 1.23 | 1.12 | 0.00 | 0.00 | -0.03 | 0.708 | 0.833 | 139.36 | 21.6 |
| 17.0 | -0.14 | -0.19 | -0.14 | -0.01 | -0.01 | 0.03 | 0.99 | 1.02 | 0.98 | 0.01 | -0.03 | -0.09 | 0.654 | 0.763 | 131.55 | 21.2 |
| 17.5 | 0.03 | -0.05 | -0.08 | -0.06 | 0.02 | 0.06 | 0.96 | 0.98 | 0.95 | 0.02 | 0.02 | -0.03 | 0.682 | 0.707 | 125.44 | 18.1 |
| 18.0 | 0.07 | 0.07 | -0.03 | -0.02 | 0.04 | 0.04 | 0.94 | 0.88 | 0.82 | 0.00 | -0.01 | -0.04 | 0.678 | 0.650 | 118.54 | 16.3 |
| 18.5 | 0.06 | -0.03 | 0.07 | 0.00 | 0.03 | -0.02 | 0.85 | 0.84 | 0.86 | 0.01 | -0.02 | -0.02 | 0.666 | 0.639 | 119.80 | 16.4 |
| 19.0 | 0.06 | 0.10 | 0.08 | -0.02 | 0.01 | 0.03 | 0.78 | 0.75 | 0.75 | -0.01 | 0.03 | 0.00 | 0.650 | 0.583 | 112.18 | 15.1 |
| 19.5 | 0.13 | 0.14 | 0.14 | 0.01 | 0.01 | 0.01 | 0.68 | 0.68 | 0.64 | -0.01 | 0.02 | -0.02 | 0.640 | 0.519 | 102.66 | 13.5 |
| 20.0 | 0.10 | 0.21 | 0.21 | -0.03 | -0.02 | 0.01 | 0.71 | 0.63 | 0.63 | -0.01 | 0.02 | 0.01 | 0.653 | 0.503 | 102.02 | 12.5 |
| 20.5 | 0.20 | 0.18 | 0.23 | 0.02 | 0.00 | 0.03 | 0.78 | 0.69 | 0.67 | -0.08 | 0.03 | -0.01 | 0.687 | 0.519 | 107.78 | 11.8 |
| 21.0 | 0.22 | 0.24 | 0.24 | 0.01 | -0.03 | 0.02 | 0.58 | 0.61 | 0.70 | 0.03 | 0.06 | 0.02 | 0.673 | 0.469 | 99.75 | 10.9 |
| 21.5 | 0.26 | 0.23 | 0.28 | 0.04 | -0.05 | -0.01 | 0.57 | 0.60 | 0.55 | 0.00 | -0.01 | -0.03 | 0.666 | 0.430 | 93.75 | 10.1 |
| 22.0 | 0.27 | 0.20 | 0.23 | 0.00 | -0.03 | 0.00 | 0.63 | 0.63 | 0.69 | 0.00 | 0.01 | -0.01 | 0.679 | 0.479 | 106.85 | 10.9 |
| 22.5 | 0.22 | 0.14 | 0.16 | -0.02 | 0.04 | 0.03 | 0.55 | 0.54 | 0.55 | -0.01 | 0.02 | 0.03 | 0.613 | 0.447 | 101.99 | 12.6 |
| 23.0 | 0.15 | 0.21 | 0.15 | -0.02 | 0.01 | 0.00 | 0.50 | 0.45 | 0.45 | -0.02 | -0.02 | 0.02 | 0.577 | 0.406 | 94.53 | 13.0 |
| 23.5 | 0.21 | 0.21 | 0.22 | -0.02 | 0.00 | 0.01 | 0.42 | 0.42 | 0.40 | -0.01 | 0.01 | 0.00 | 0.585 | 0.355 | 84.50 | 11.3 |
| 24.0 | 0.24 | 0.25 | 0.23 | 0.00 | 0.01 | 0.00 | 0.37 | 0.38 | 0.32 | 0.02 | 0.01 | 0.01 | 0.581 | 0.305 | 74.27 | 10.4 |
| 24.5 | 0.31 | 0.30 | 0.31 | 0.00 | -0.01 | -0.02 | 0.31 | 0.32 | 0.33 | 0.01 | -0.01 | 0.00 | 0.614 | 0.261 | 64.73 | 8.1 |

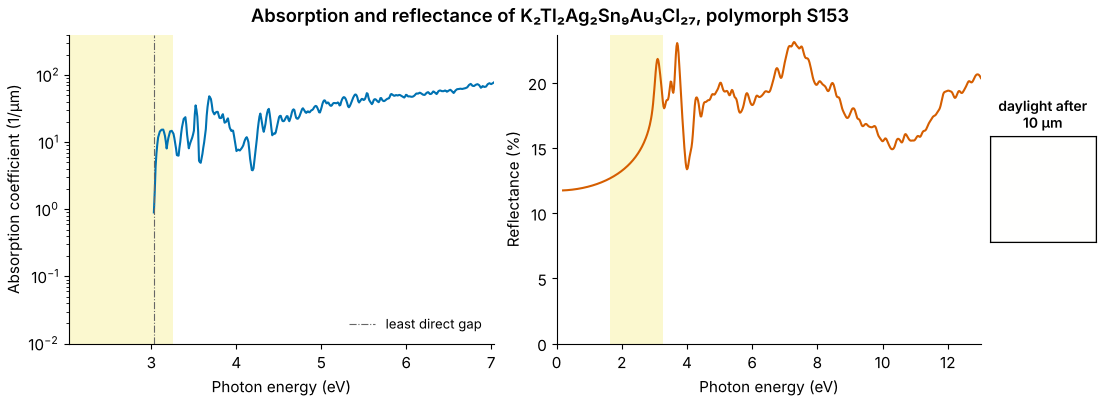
The absorption coefficient of the mean permittivity (left), and the reflectance face on as a mean over polarisations, smoothed by 0.05 eV (middle), moved up by 0.62 eV to HSE06's gap. Yellow marks the visible range. The square is the colour of daylight after 10 µm of the crystal, with no loss to reflection.

Daylight that has passed 10 µm of the crystal has the CIELAB coordinates L* 100, a* 0, b* 1, which is colourless. With no shift it has L* 95, a* -11, b* 139, which is yellow. Daylight and the eye are the CIE's standards, D65 and the observer of 1931. Excitons, which are left out, absorb below the gap, and so could colour it.

These are the most prominent peaks of the mean ε₂ between bands below 13 eV, after smoothing by 0.1 eV. The shares are those of the transitions within 0.25 eV of each, by the shells on which they start and end.

| Energy (eV) | ε₂ | Largest shares |
| --- | --- | --- |
| 3.70 | 3.08 | Cl p → Sn s 11% and Cl p → Cl p 10% |
| 7.20 | 4.64 | Cl p → Sn p 21%, Cl p → Cl p 10% and Au d → Sn p 9% |

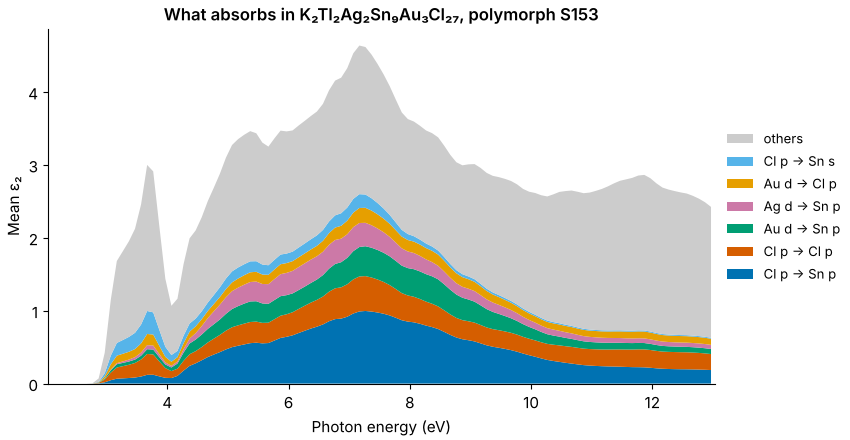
The mean ε₂, moved up by 0.62 eV to HSE06's gap, smoothed by 0.1 eV and split by the shells on which its transitions start and end. The shares are those at the coarser mesh's points, by the states' weights in the atoms' spheres.

#### Energy loss and films

A fast electron loses energy in proportion to −Im(1/ε), which peaks at a plasmon, where ε₁ passes through zero. A peak at which ε₁ stays far from zero comes from transitions between bands, and the main plasmon can lie above the range shown. Local fields, which are left out, move such peaks, and transitions above 30 eV count here only by their static part. The curve is highest near the end of its range, and isn't reliable there, since local fields can damp such a rise strongly and the calculated bands are running out.

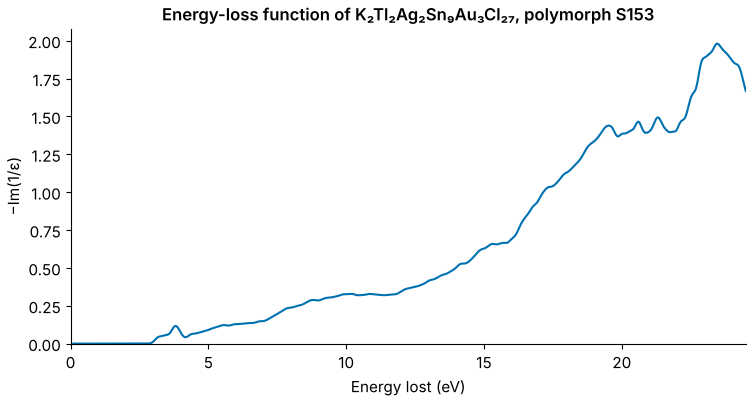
The loss function of the mean permittivity, as fast electrons would see it at small angles, moved up by 0.62 eV to HSE06's gap, smoothed by 0.1 eV.

| Peak (eV) | −Im(1/ε) | ε₁ there | ε₂ there |
| --- | --- | --- | --- |
| 23.46 | 1.98 | 0.20 | 0.38 |

A free-standing film of thickness d passes the share |(1 − r²) e^(iδ) / (1 − r² e^(2iδ))|² of the light, with r = (√ε − 1)/(√ε + 1) and δ = 2π √ε d/λ. The table gives it in %, for the mean permittivity.

| Wavelength (nm) | 50 nm | 200 nm | 1000 nm |
| --- | --- | --- | --- |
| 193 | 4.4 | 0.0 | 0.0 |
| 248 | 15.2 | 0.1 | 0.0 |
| 355 | 33.7 | 4.6 | 0.0 |
| 405 | 38.1 | 14.4 | 0.0 |
| 486 | 55.3 | 86.2 | 68.6 |
| 589 | 62.4 | 58.4 | 64.7 |
| 656 | 66.5 | 68.8 | 59.1 |
| 1064 | 82.7 | 79.5 | 93.9 |
| 1550 | 90.8 | 62.1 | 67.4 |
| 2500 | 96.2 | 69.1 | 66.6 |

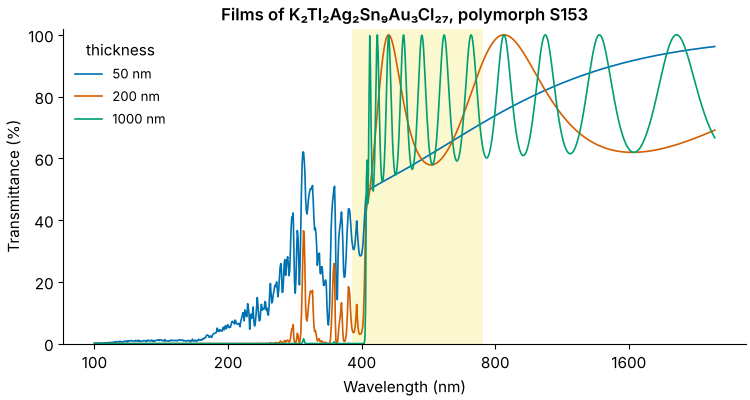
The transmittance of free-standing films of fine grains, with their interference fringes, moved up by 0.62 eV to HSE06's gap. Yellow marks the visible range.

#### Refractive index

Under the gap the principal indices are the roots of the tensor's eigenvalues, and the birefringence is the greatest less the least. The lattice's part, which lowers the index in the infrared, is left out.

| Wavelength (nm) | Least | Middle | Greatest | Mean | Birefringence |
| --- | --- | --- | --- | --- | --- |
| 486 | 2.129 | 2.225 | 2.395 | 2.250 | 0.267 |
| 589 | 2.074 | 2.126 | 2.276 | 2.159 | 0.202 |
| 656 | 2.055 | 2.098 | 2.239 | 2.131 | 0.184 |
| 1064 | 2.012 | 2.041 | 2.162 | 2.072 | 0.151 |
| 1550 | 1.999 | 2.025 | 2.141 | 2.055 | 0.142 |
| 2500 | 1.993 | 2.017 | 2.131 | 2.047 | 0.138 |
| 5000 | 1.989 | 2.014 | 2.126 | 2.043 | 0.136 |

The Abbe number is (n₅₈₉ − 1)/(n₄₈₆ − n₆₅₆) = 1.1589/0.11899 = 10. Infrared phonons and excitons, which are missing, would both lower it.

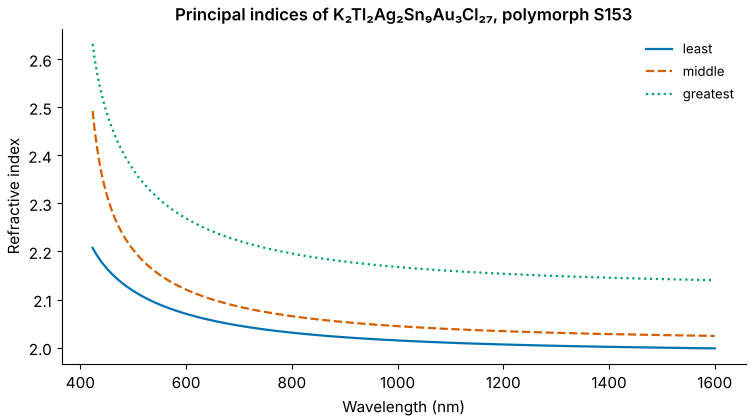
The three principal refractive indices where the crystal doesn't absorb by direct transitions, moved up by 0.62 eV to HSE06's gap. The lattice's part is left out.

Up to 2.27 eV the mean permittivity fits Sellmeier's form n² = 2.7685 + 1.4041 λ²/(λ² − 0.09057), with λ in µm, and misses by 6.3e-04 as a root mean square. From it come the group index, n − λ dn/dλ, and the dispersion of the group velocity, λ³/(2πc²) d²n/dλ². The lattice's part, which turns the dispersion negative in the infrared, is left out.

| Wavelength (nm) | Index | Group index | Dispersion (fs²/mm) |
| --- | --- | --- | --- |
| 589 | 2.161 | 2.471 | 1384 |
| 656 | 2.132 | 2.355 | 1023 |
| 1064 | 2.072 | 2.136 | 400 |
| 1550 | 2.056 | 2.084 | 240 |
| 2500 | 2.048 | 2.058 | 138 |

#### Excitons

The gap is indirect, so this is the exciton between the two band edges, and not the one that light makes directly. The band structure's run gave the edges' curvatures along x, y and z, as inverse masses in units of the free electron's: 0.693, 0.063, 0.084 for holes and 0.409, 0.672, 0.556 for electrons. Their means are 0.280 and 0.546, so the reduced mass is μ = 1/(0.280 + 0.546) = 1.211. With the electronic permittivity ε = 4.17, the hydrogen model binds an exciton by 13.606 eV × μ/ε² = 947 meV, at a radius of 0.529 Å × ε/μ = 1.8 Å. That radius is under 8 Å, the least at which the model is trusted here, so the number only says that the exciton is tightly bound.

#### As a solar absorber

A film of thickness d with a mirror behind it absorbs the share 1 − exp(−2αd) of each energy in the standard spectrum AM1.5G (ASTM G173, 1000 W/m²), which gives its short-circuit current J. Its dark current is taken as the emission of a perfect absorber with its gap of 3.0091 eV, without spin–orbit coupling, at 300 K: J₀ = 2πq (kT)³ (x² + 2x + 2) exp(−x)/(h³c²) = 1.06e-44 mA/cm², with q the electron's charge and x the gap over kT. So a weak edge lowers the current, and isn't allowed to raise the open-circuit voltage, V = kT ln(J/J₀ + 1)/q. The efficiency is the greatest power on the diode's curve, J × V × the fill factor, over the sunlight's. All the sunlight above the gap would give 1.8 mA/cm² and 4.5%, which is Shockley and Queisser's limit. Defects, reflection and transport are left out.

| Thickness (nm) | J (mA/cm²) | Share of the light above the gap (%) | V (V) | Fill factor | Efficiency (%) |
| --- | --- | --- | --- | --- | --- |
| 50 | 1.17 | 65 | 2.622 | 0.945 | 2.9 |
| 100 | 1.47 | 81 | 2.628 | 0.945 | 3.7 |
| 200 | 1.63 | 90 | 2.630 | 0.945 | 4.0 |
| 500 | 1.68 | 93 | 2.631 | 0.945 | 4.2 |
| 1000 | 1.70 | 94 | 2.631 | 0.945 | 4.2 |
| 2000 | 1.70 | 94 | 2.631 | 0.945 | 4.2 |
| 5000 | 1.70 | 94 | 2.631 | 0.945 | 4.2 |

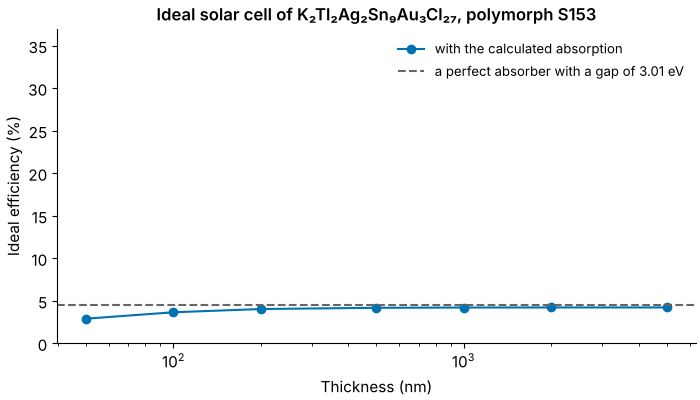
An ideal solar cell's efficiency against the film's thickness, with two passes of the light and a perfect absorber's dark current.

#### Error bars

Each value was found again from the coarser mesh's spectrum, and with the gap raised by its own error bar. Its error bar is the root of the sum of the two changes' squares. That covers the sampling of the Brillouin zone alone, and not along a₂ and a₃, where both meshes have the same count. The last column has each value with r²SCAN+rVV10's own gap, and so shows how much it hangs on the functional. Neither covers excitons, local fields or the lattice's motion.

|  | Finer mesh | Coarser mesh | Gap raised by its error bar | ± | With no shift |
| --- | --- | --- | --- | --- | --- |
| Mean electronic permittivity after the shift | 4.172 | 4.160 | 4.163 | 0.015 | 4.498 |
| Least principal permittivity | 3.954 | 3.945 | 3.947 | 0.011 | 4.229 |
| Greatest principal permittivity | 4.512 | 4.494 | 4.502 | 0.020 | 4.910 |
| Mean index at 589 nm | 2.1589 | 2.1557 | 2.1551 | 0.0049 | 2.3431 |
| Birefringence at 589 nm without local fields | 0.2021 | 0.1996 | 0.2002 | 0.0032 | 0.3161 |
| Abbe number | 9.7 | 9.7 | 9.9 | 0.2 | – |
| Energy at which absorption first reaches 1 per µm (eV) | 3.031 | 3.029 | 3.049 | 0.018 | 2.419 |
| Absorption 0.5 eV above the least direct gap (1/µm) | 31.04 | 32.15 | 31.03 | 1.12 | 25.65 |
| Absorption 1 eV above the least direct gap (1/µm) | 7.65 | 7.99 | 7.71 | 0.35 | 6.35 |
| Ideal solar efficiency of a 500 nm film (%) | 4.18 | 4.20 | 3.99 | 0.20 | 13.98 |
| Ideal solar efficiency of a 2 µm film (%) | 4.22 | 4.22 | 4.02 | 0.20 | 14.12 |
| Solar limit of a perfect absorber with the same gap (%) | 4.50 | 4.50 | 4.29 | 0.22 | 14.67 |
| Reflectance at 589 nm (%) | 13.45 | 13.41 | 13.40 | 0.07 | 16.12 |

The error bar of HSE06's gaps is the 0.0184 eV between its two meshes, and covers the mesh alone.

#### Limits

The shift rests on HSE06. Another hybrid can give another gap, which the error bars don't cover.

The exciton's radius is too small for the hydrogen model, so its binding is only a rough size.

Local fields differ between the axes, so they can change the birefringence by far more than its error bar here. A self-consistent response to a field includes them, and this spectrum doesn't.



Further known sources of error: the limited number of empty bands.

## Carrier masses of K2Tl2Ag2Sn9Au3Cl27 (S153)

The bands are VASP's, in r²SCAN, with a Hubbard U where the polymorph has one.

The values are those of state S153, which stands for the polymorph.

### The bands

The cell, in Å, is the one relaxed in r²SCAN+rVV10, with 45 atoms. Tensors below are in its Cartesian frame, directions in square brackets are the nearest short multiples of its vectors, within 8°, and k-points are fractions of its reciprocal vectors.

```
    9.8446    -0.0205     0.1086
    2.4534    11.1591     0.1093
    1.2720     2.0559    11.6638
```

The density was found in r²SCAN without spin–orbit coupling, in VASP, with plane waves to 500 eV on a 3×3×3 mesh. rVV10, which serves the forces, is left out.

VASP printed these iterations, with the energy, its change and the residuals:

```
       N       E                     dE             d eps       ncg     rms          rms(c)
DAV:   1    -0.746277499014E+03   -0.74628E+03   -0.88524E+00 12744   0.212E+01    0.636E+00
DAV:   2    -0.746383370273E+03   -0.10587E+00   -0.15212E+00 14960   0.108E+01    0.494E+00
DAV:   3    -0.746396851114E+03   -0.13481E-01   -0.21788E-01 12752   0.512E+00    0.148E+00
DAV:   4    -0.746416521869E+03   -0.19671E-01   -0.18993E-01 15232   0.189E+00    0.780E-01
DAV:   5    -0.746415409185E+03    0.11127E-02   -0.20937E-02 14352   0.137E+00    0.384E-01
DAV:   6    -0.746415223282E+03    0.18590E-03   -0.66939E-03 12352   0.544E-01    0.243E-01
DAV:   7    -0.746414540855E+03    0.68243E-03   -0.22026E-03 11568   0.333E-01    0.959E-02
DAV:   8    -0.746414723079E+03   -0.18222E-03   -0.38686E-04  6920   0.236E-01    0.488E-02
DAV:   9    -0.746414588235E+03    0.13484E-03   -0.14736E-04  5488   0.173E-01    0.165E-02
DAV:  10    -0.746414609790E+03   -0.21555E-04   -0.10379E-04  5224   0.161E-01    0.144E-02
DAV:  11    -0.746414607240E+03    0.25504E-05   -0.75620E-05  5152   0.117E-01
   1 F= -.74641461E+03 E0= -.74641461E+03  d E =-.146472E-29
```

Transport needs the bands' slopes within a few kT of each edge, which a uniform mesh smooths over where a valley is narrow. So the levels were found on a 4×4×4 mesh. No band bends sharply enough near an edge to need a finer spacing there. The mesh has 36 distinct k-points. 13 valence and 5 conduction bands come within 1.2 eV of the edges, and BoltzTraP2 fitted each by a Fourier series that reaches 86 Å in real space. The density, the levels and the fit took 14254 s on 16 CPUs (AMD EPYC).

These are the levels in eV that VASP returned at those k-points, beginning with the nearest to either edge. V1 is the highest valence level and C1 the lowest conduction level.

| k | V3 | V2 | V1 | C1 | C2 | C3 |
| --- | --- | --- | --- | --- | --- | --- |
| (0.5, 0, 0.5) | 1.2128 | 1.2870 | 1.3899 | 3.8641 | 4.0212 | 4.3442 |
| (0, 0.5, 0.5) | 1.1499 | 1.2814 | 1.4732 | 3.9394 | 4.0696 | 4.3836 |
| (0, 0.25, 0.5) | 1.1323 | 1.2860 | 1.4715 | 3.9167 | 4.0386 | 4.3746 |
| (0, 0.25, −0.25) | 1.1592 | 1.3080 | 1.4713 | 3.9208 | 4.0155 | 4.4063 |
| (0, 0, 0.5) | 1.1218 | 1.2865 | 1.4702 | 3.9050 | 4.0018 | 4.3646 |
| (0, 0.5, 0.25) | 1.1557 | 1.3065 | 1.4681 | 3.9547 | 4.0615 | 4.3808 |
| (0, 0.5, 0) | 1.1607 | 1.3316 | 1.4630 | 3.9611 | 4.0635 | 4.3803 |
| (0, 0, 0.25) | 1.1310 | 1.2827 | 1.4616 | 3.9037 | 3.9771 | 4.3771 |
| (0, 0, 0) | 1.1452 | 1.2743 | 1.4530 | 3.8785 | 3.9824 | 4.3859 |
| (0, 0.25, 0) | 1.1722 | 1.2983 | 1.4590 | 3.9184 | 4.0190 | 4.3877 |
| (0, 0.25, 0.25) | 1.1486 | 1.2739 | 1.4590 | 3.9297 | 4.0241 | 4.3563 |
| (0.25, 0, 0.25) | 1.1704 | 1.2813 | 1.4290 | 3.8861 | 3.9891 | 4.3654 |
| (0.5, 0.25, 0.5) | 1.1840 | 1.2533 | 1.3727 | 3.8902 | 4.0507 | 4.3063 |
| (0.25, 0, 0.5) | 1.1750 | 1.2913 | 1.4265 | 3.8919 | 4.0081 | 4.3446 |
| (0.5, 0, 0.25) | 1.2020 | 1.2536 | 1.3861 | 3.8975 | 4.0197 | 4.3187 |
| (0.25, 0.25, 0.25) | 1.1520 | 1.2476 | 1.4208 | 3.9014 | 4.0179 | 4.3340 |
| (0.5, 0.25, 0.25) | 1.1561 | 1.2121 | 1.3744 | 3.9033 | 4.0522 | 4.3088 |
| (0.25, 0.25, 0.5) | 1.1249 | 1.2758 | 1.4230 | 3.9056 | 4.0361 | 4.3117 |
| (0.25, −0.25, 0.25) | 1.2009 | 1.2938 | 1.4312 | 3.9389 | 4.0197 | 4.3749 |
| (0.25, −0.25, 0.5) | 1.1736 | 1.2829 | 1.4207 | 3.9127 | 4.0486 | 4.3606 |
| (0.25, 0.25, −0.25) | 1.1298 | 1.2832 | 1.4225 | 3.9328 | 4.0213 | 4.3209 |
| (0.25, 0.5, 0.25) | 1.1555 | 1.2800 | 1.4222 | 3.9586 | 4.0522 | 4.3252 |
| (0.25, 0.5, 0) | 1.1518 | 1.2878 | 1.4219 | 3.9642 | 4.0655 | 4.3345 |
| (0.25, −0.25, 0) | 1.1923 | 1.2599 | 1.4213 | 3.9749 | 4.0165 | 4.3413 |
| (0.25, 0.25, 0) | 1.1493 | 1.2614 | 1.4212 | 3.9197 | 4.0137 | 4.3426 |
| (0.25, 0.5, 0.5) | 1.1376 | 1.2529 | 1.4196 | 3.9341 | 4.0738 | 4.3233 |
| (0.25, 0.5, −0.25) | 1.1356 | 1.2628 | 1.4191 | 3.9466 | 4.0806 | 4.3294 |
| (0.25, 0, 0) | 1.1612 | 1.2377 | 1.4179 | 3.9237 | 3.9760 | 4.3392 |
| (0.25, 0, −0.25) | 1.1680 | 1.2529 | 1.4147 | 3.9293 | 3.9981 | 4.3144 |
| (0.5, 0.5, 0.5) | 1.1408 | 1.1969 | 1.3668 | 3.9246 | 4.0748 | 4.2730 |
| (0.25, −0.25, −0.25) | 1.1414 | 1.2570 | 1.4107 | 3.9392 | 4.0596 | 4.3193 |
| (0.5, 0.25, −0.25) | 1.1816 | 1.2652 | 1.3821 | 3.9423 | 4.0332 | 4.2950 |
| (0.5, 0.5, 0.25) | 1.1349 | 1.2256 | 1.3743 | 3.9437 | 4.0701 | 4.2853 |
| (0.5, 0, 0) | 1.1876 | 1.2043 | 1.3863 | 3.9542 | 3.9936 | 4.2951 |
| (0.5, 0.25, 0) | 1.1584 | 1.2300 | 1.3838 | 3.9609 | 4.0277 | 4.3006 |
| (0.5, 0.5, 0) | 1.1301 | 1.2425 | 1.3827 | 3.9581 | 4.0716 | 4.2989 |

BoltzTraP2 returned 1.4740 eV for the valence band's top and 3.8641 eV for the conduction band's bottom. Their difference is a gap of 2.390 eV, against 2.391 eV in the run that relaxed the cell, which had rVV10 and other settings. A semilocal gap is too narrow, and a hybrid functional widens it by mixing in exact exchange. In separate runs in our DFT code, the dielectric-dependent hybrid of r²SCAN made this state's gap 1.483 eV wider than r²SCAN did, so for transport the two sides were moved that much further apart. That matters only for carriers that heat excites across it, and leaves the masses as they are.

A series can swing between its points, so 40 further k-points beside the edges were calculated and kept out of the fit:

| k | V1 calculated | V1 fitted | C1 calculated | C1 fitted |
| --- | --- | --- | --- | --- |
| (0.007, −0.018, −0.011) | 1.4530 | 1.4530 | 3.8790 | 3.8792 |
| (−0.039, −0.013, 0.028) | 1.4520 | 1.4519 | 3.8808 | 3.8817 |
| (−0.024, 0.048, −0.071) | 1.4548 | 1.4549 | 3.8824 | 3.8844 |
| (−0.102, 0.088, 0.057) | 1.4448 | 1.4451 | 3.9061 | 3.9084 |
| (0.007, −0.018, 0.489) | 1.4702 | 1.4702 | 3.9050 | 3.9050 |
| (−0.039, −0.013, −0.472) | 1.4688 | 1.4688 | 3.9046 | 3.9041 |
| (−0.024, 0.048, 0.429) | 1.4677 | 1.4676 | 3.9067 | 3.9077 |
| (−0.102, 0.088, −0.443) | 1.4630 | 1.4626 | 3.9042 | 3.9028 |
| (0.007, 0.232, 0.489) | 1.4709 | 1.4710 | 3.9147 | 3.9150 |
| (−0.039, 0.237, −0.472) | 1.4709 | 1.4706 | 3.9158 | 3.9157 |
| (−0.024, 0.298, 0.429) | 1.4679 | 1.4678 | 3.9254 | 3.9269 |
| (−0.102, 0.338, −0.443) | 1.4636 | 1.4627 | 3.9306 | 3.9303 |
| (0.007, 0.232, −0.261) | 1.4711 | 1.4711 | 3.9180 | 3.9180 |
| (−0.039, 0.237, −0.222) | 1.4692 | 1.4694 | 3.9205 | 3.9206 |
| (−0.024, 0.298, −0.321) | 1.4736 | 1.4733 | 3.9284 | 3.9271 |
| (−0.102, 0.338, −0.193) | 1.4619 | 1.4622 | 3.9501 | 3.9483 |
| (0.007, 0.482, 0.239) | 1.4672 | 1.4672 | 3.9561 | 3.9558 |
| (−0.039, 0.487, 0.278) | 1.4664 | 1.4665 | 3.9511 | 3.9520 |
| (−0.024, −0.452, 0.179) | 1.4665 | 1.4666 | 3.9540 | 3.9544 |
| (−0.102, −0.412, 0.307) | 1.4615 | 1.4612 | 3.9391 | 3.9395 |
| (0.007, 0.482, 0.489) | 1.4731 | 1.4731 | 3.9393 | 3.9393 |
| (−0.039, 0.487, −0.472) | 1.4717 | 1.4715 | 3.9399 | 3.9399 |
| (−0.024, −0.452, 0.429) | 1.4727 | 1.4724 | 3.9390 | 3.9389 |
| (−0.102, −0.412, −0.443) | 1.4620 | 1.4614 | 3.9354 | 3.9358 |
| (0.257, −0.018, 0.239) | 1.4279 | 1.4276 | 3.8887 | 3.8898 |
| (0.211, −0.013, 0.278) | 1.4392 | 1.4393 | 3.8893 | 3.8865 |
| (0.226, 0.048, 0.179) | 1.4295 | 1.4302 | 3.8866 | 3.8886 |
| (0.148, 0.088, 0.307) | 1.4493 | 1.4497 | 3.8943 | 3.8896 |
| (0.257, −0.018, 0.489) | 1.4251 | 1.4251 | 3.8904 | 3.8902 |
| (0.211, −0.013, −0.472) | 1.4354 | 1.4352 | 3.8990 | 3.9001 |
| (0.226, 0.048, 0.429) | 1.4346 | 1.4343 | 3.8891 | 3.8863 |
| (0.148, 0.088, −0.443) | 1.4515 | 1.4511 | 3.9058 | 3.9070 |
| (−0.493, −0.018, 0.489) | 1.3898 | 1.3898 | 3.8645 | 3.8646 |
| (0.461, −0.013, −0.472) | 1.3899 | 1.3902 | 3.8664 | 3.8662 |
| (0.476, 0.048, 0.429) | 1.3885 | 1.3882 | 3.8649 | 3.8643 |
| (0.398, 0.088, −0.443) | 1.3923 | 1.3927 | 3.8811 | 3.8823 |
| (−0.493, 0.232, 0.489) | 1.3736 | 1.3738 | 3.8862 | 3.8859 |
| (0.461, 0.237, −0.472) | 1.3762 | 1.3759 | 3.8915 | 3.8924 |
| (0.476, 0.298, 0.429) | 1.3705 | 1.3703 | 3.8948 | 3.8942 |
| (0.398, 0.338, −0.443) | 1.3808 | 1.3808 | 3.9152 | 3.9153 |

Over all the bands, weighted by how near each level is to its edge, the root mean square miss is 1.3 meV. The series overshoots the calculated edges by 1 meV at most.

### Valleys and band edges

A valley is a minimum of a band's distance from the gap. Minima with a barrier of under 15 meV between them count as one valley, which is placed at a point of symmetry if it holds one, and its depth is that of its lowest point. These lie within 0.3 eV of their edge. Copies are those that symmetry makes, less any that are joined in that way, and more copies or bands hold more carriers at the same energy.

| Carriers | k | Depth (eV) | Copies | Bands |
| --- | --- | --- | --- | --- |
| holes | (0, 0.5, 0.5) | 0.000 | 1 | 1 |
| holes | (0, 0.5, 0) | 0.142 | 1 | 1 |
| holes | (0.5, 0, 0.5) | 0.261 | 1 | 1 |
| electrons | (0.5, 0, 0.5) | 0.000 | 1 | 1 |
| electrons | (0, 0, 0) | 0.110 | 1 | 1 |

The highest valence band is 0.11 eV wide among the calculated points, and the lowest conduction band 0.11 eV.

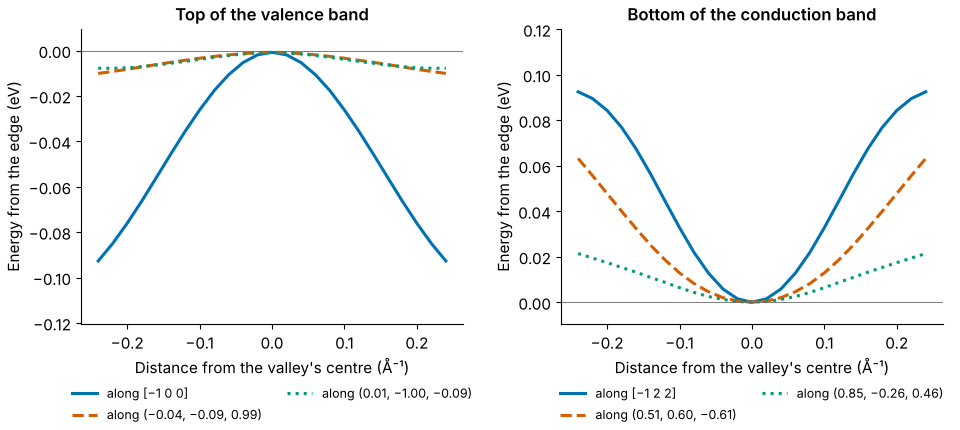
The interpolated bands of K2Tl2Ag2Sn9Au3Cl27 (S153) near each edge, in r²SCAN, along the three principal axes of that side's conductivity. Thick lines are the band at the edge, and thin ones any of the next three that come into view. The two panels have their own scales.

The band at the holes' edge, in eV from that edge, through k = (0, 0.5, 0.5):

| Distance (Å⁻¹) | Along [−1 0 0] | Along (−0.04, −0.09, 0.99) | Along (0.01, −1.00, −0.09) |
| --- | --- | --- | --- |
| −0.24 | −0.0927 | −0.0101 | −0.0078 |
| −0.22 | −0.0850 | −0.0092 | −0.0078 |
| −0.20 | −0.0761 | −0.0083 | −0.0076 |
| −0.18 | −0.0664 | −0.0072 | −0.0071 |
| −0.16 | −0.0561 | −0.0062 | −0.0064 |
| −0.14 | −0.0457 | −0.0052 | −0.0056 |
| −0.12 | −0.0356 | −0.0043 | −0.0048 |
| −0.10 | −0.0262 | −0.0034 | −0.0039 |
| −0.08 | −0.0177 | −0.0026 | −0.0030 |
| −0.06 | −0.0107 | −0.0019 | −0.0022 |
| −0.04 | −0.0053 | −0.0014 | −0.0015 |
| −0.02 | −0.0019 | −0.0009 | −0.0010 |
| 0.00 | −0.0008 | −0.0008 | −0.0008 |
| 0.02 | −0.0019 | −0.0009 | −0.0010 |
| 0.04 | −0.0053 | −0.0014 | −0.0015 |
| 0.06 | −0.0107 | −0.0019 | −0.0022 |
| 0.08 | −0.0177 | −0.0026 | −0.0030 |
| 0.10 | −0.0262 | −0.0034 | −0.0039 |
| 0.12 | −0.0356 | −0.0043 | −0.0048 |
| 0.14 | −0.0457 | −0.0052 | −0.0056 |
| 0.16 | −0.0561 | −0.0062 | −0.0064 |
| 0.18 | −0.0664 | −0.0072 | −0.0071 |
| 0.20 | −0.0761 | −0.0083 | −0.0076 |
| 0.22 | −0.0850 | −0.0092 | −0.0078 |
| 0.24 | −0.0927 | −0.0101 | −0.0078 |

Its rise is its mean move away from the gap at ±0.04 Å⁻¹, and a parabola has m/mₑ = 3.81 eV Å² × k² over that rise. These masses are the fitted series' at this one point, and the next section's average over all the warm carriers. A rise that is smaller than the fit's miss of 1.3 meV gives only a rough one.

| Along | Rise (meV) | Mass (mₑ) |
| --- | --- | --- |
| [−1 0 0] | 4.50 | 1.4 |
| (−0.04, −0.09, 0.99) | 0.60 | 10 |
| (0.01, −1.00, −0.09) | 0.70 | 8.7 |

The band at the electrons' edge, in eV from that edge, through k = (0.5, 0, 0.5):

| Distance (Å⁻¹) | Along [−1 2 2] | Along (0.51, 0.60, −0.61) | Along (0.85, −0.26, 0.46) |
| --- | --- | --- | --- |
| −0.24 | 0.0925 | 0.0632 | 0.0214 |
| −0.22 | 0.0895 | 0.0556 | 0.0194 |
| −0.20 | 0.0843 | 0.0478 | 0.0174 |
| −0.18 | 0.0769 | 0.0400 | 0.0153 |
| −0.16 | 0.0674 | 0.0324 | 0.0132 |
| −0.14 | 0.0564 | 0.0251 | 0.0109 |
| −0.12 | 0.0445 | 0.0186 | 0.0087 |
| −0.10 | 0.0328 | 0.0129 | 0.0064 |
| −0.08 | 0.0219 | 0.0082 | 0.0043 |
| −0.06 | 0.0128 | 0.0046 | 0.0025 |
| −0.04 | 0.0058 | 0.0020 | 0.0012 |
| −0.02 | 0.0015 | 0.0005 | 0.0003 |
| 0.00 | 0.0000 | 0.0000 | 0.0000 |
| 0.02 | 0.0015 | 0.0005 | 0.0003 |
| 0.04 | 0.0058 | 0.0020 | 0.0012 |
| 0.06 | 0.0128 | 0.0046 | 0.0025 |
| 0.08 | 0.0219 | 0.0082 | 0.0043 |
| 0.10 | 0.0328 | 0.0129 | 0.0064 |
| 0.12 | 0.0445 | 0.0186 | 0.0087 |
| 0.14 | 0.0564 | 0.0251 | 0.0109 |
| 0.16 | 0.0674 | 0.0324 | 0.0132 |
| 0.18 | 0.0769 | 0.0400 | 0.0153 |
| 0.20 | 0.0843 | 0.0478 | 0.0174 |
| 0.22 | 0.0895 | 0.0556 | 0.0194 |
| 0.24 | 0.0925 | 0.0632 | 0.0214 |

Its rises and masses are found in the same way. A rise that is smaller than the fit's miss gives only a rough mass.

| Along | Rise (meV) | Mass (mₑ) |
| --- | --- | --- |
| [−1 2 2] | 5.80 | 1.1 |
| (0.51, 0.60, −0.61) | 2.00 | 3.0 |
| (0.85, −0.26, 0.46) | 1.20 | 5.1 |

### Effective masses

The mass that counts for conduction averages over every valley and band that the carriers occupy. With one time τ between collisions, σ = ne²τ/m, so the calculated σ/τ and n give the tensor 1/m without any knowledge of τ.

For holes at 300 K, BoltzTraP2 returned these densities and conductivities, with σ/τ in 10¹⁶ S/(m s):

| Fermi level into the band (eV) | Holes per cm³ | xx | xy | xz | yy | yz | zz |
| --- | --- | --- | --- | --- | --- | --- | --- |
| −0.270 | 1.12×10¹⁶ | 0.0114 | 0.0000 | 0.0004 | 0.0003 | 0.0000 | 0.0006 |
| −0.250 | 2.44×10¹⁶ | 0.0248 | 0.0001 | 0.0009 | 0.0006 | −0.0001 | 0.0012 |
| −0.230 | 5.28×10¹⁶ | 0.0537 | 0.0002 | 0.0019 | 0.0012 | −0.0001 | 0.0027 |
| −0.210 | 1.15×10¹⁷ | 0.1165 | 0.0003 | 0.0041 | 0.0026 | −0.0003 | 0.0059 |
| −0.190 | 2.48×10¹⁷ | 0.2525 | 0.0007 | 0.0089 | 0.0056 | −0.0006 | 0.0127 |
| −0.170 | 5.38×10¹⁷ | 0.5470 | 0.0015 | 0.0192 | 0.0122 | −0.0013 | 0.0275 |
| −0.150 | 1.17×10¹⁸ | 1.1843 | 0.0033 | 0.0415 | 0.0263 | −0.0029 | 0.0594 |
| −0.130 | 2.52×10¹⁸ | 2.5611 | 0.0072 | 0.0897 | 0.0568 | −0.0062 | 0.1284 |
| −0.110 | 5.44×10¹⁸ | 5.5232 | 0.0154 | 0.1931 | 0.1223 | −0.0136 | 0.2762 |
| −0.090 | 1.17×10¹⁹ | 11.8414 | 0.0329 | 0.4124 | 0.2612 | −0.0296 | 0.5892 |
| −0.070 | 2.49×10¹⁹ | 25.0737 | 0.0689 | 0.8657 | 0.5485 | −0.0651 | 1.2342 |
| −0.050 | 5.22×10¹⁹ | 51.7581 | 0.1397 | 1.7559 | 1.1135 | −0.1441 | 2.4918 |

Between those rows, the 1.0×10¹⁷ holes per cm³ of a net doping of 10¹⁷ have this σ/τ, in the same unit:

```
    0.101707     0.000285     0.003568
    0.000285     0.002260    -0.000246
    0.003568    -0.000246     0.005109
```

Dividing by ne²/mₑ = 0.2818, also in that unit, gives 1/m in 1/mₑ:

```
    0.36092     0.00101     0.01266
    0.00101     0.00802    -0.00087
    0.01266    -0.00087     0.01813
```

Its principal masses are 2.8 along [1 0 0], over 30 along (−0.04, −0.09, 0.99) and over 30 along (−0.01, 1.00, 0.09). The conductivity mass of grains side by side is their harmonic mean, 7.75 mₑ. The Fermi level lies 0.214 eV from the edge, inside the gap, where one parabolic band of free electrons would hold 6.50×10¹⁵ per cm³. The density-of-states mass is therefore (1.00×10¹⁷/6.50×10¹⁵)^(2/3) = 6.19 mₑ.

With four different tenths of the k-points left out of the fit, though never the two at the edges, the conductivity mass is 7.748, 7.764, 7.762 and 7.853. Its largest change, 0.10 mₑ, is taken as the error from the sampling.

For electrons at 300 K, BoltzTraP2 returned these densities and conductivities, with σ/τ in 10¹⁶ S/(m s):

| Fermi level into the band (eV) | Electrons per cm³ | xx | xy | xz | yy | yz | zz |
| --- | --- | --- | --- | --- | --- | --- | --- |
| −0.250 | 1.45×10¹⁶ | 0.0038 | 0.0003 | −0.0022 | 0.0106 | 0.0040 | 0.0088 |
| −0.230 | 3.14×10¹⁶ | 0.0082 | 0.0006 | −0.0049 | 0.0230 | 0.0086 | 0.0192 |
| −0.210 | 6.80×10¹⁶ | 0.0178 | 0.0014 | −0.0105 | 0.0498 | 0.0187 | 0.0415 |
| −0.190 | 1.47×10¹⁷ | 0.0385 | 0.0030 | −0.0228 | 0.1080 | 0.0405 | 0.0900 |
| −0.170 | 3.19×10¹⁷ | 0.0834 | 0.0064 | −0.0495 | 0.2341 | 0.0877 | 0.1951 |
| −0.150 | 6.92×10¹⁷ | 0.1806 | 0.0139 | −0.1071 | 0.5070 | 0.1898 | 0.4225 |
| −0.130 | 1.50×10¹⁸ | 0.3907 | 0.0301 | −0.2317 | 1.0971 | 0.4106 | 0.9140 |
| −0.110 | 3.24×10¹⁸ | 0.8431 | 0.0647 | −0.5001 | 2.3694 | 0.8862 | 1.9733 |
| −0.090 | 6.99×10¹⁸ | 1.8099 | 0.1375 | −1.0740 | 5.0956 | 1.9027 | 4.2403 |
| −0.070 | 1.50×10¹⁹ | 3.8430 | 0.2861 | −2.2825 | 10.8604 | 4.0413 | 9.0229 |
| −0.050 | 3.18×10¹⁹ | 7.9779 | 0.5690 | −4.7456 | 22.7228 | 8.3955 | 18.8149 |
| −0.030 | 6.59×10¹⁹ | 15.8529 | 1.0358 | −9.4485 | 45.8470 | 16.7032 | 37.7116 |

Between those rows, the 1.0×10¹⁷ electrons per cm³ of a net doping of 10¹⁷ have this σ/τ, in the same unit:

```
    0.026138     0.002021    -0.015498
    0.002021     0.073343     0.027468
   -0.015498     0.027468     0.061119
```

Dividing by ne²/mₑ = 0.2818, also in that unit, gives 1/m in 1/mₑ:

```
    0.09275     0.00717    -0.05500
    0.00717     0.26027     0.09748
   -0.05500     0.09748     0.21689
```

Its principal masses are 2.9 along [−1 2 2], 6.0 along (−0.51, −0.60, 0.61) and 16 along (0.85, −0.26, 0.46). The conductivity mass of grains side by side is their harmonic mean, 5.26 mₑ. The Fermi level lies 0.200 eV from the edge, inside the gap, where one parabolic band of free electrons would hold 1.10×10¹⁶ per cm³. The density-of-states mass is therefore (1.00×10¹⁷/1.10×10¹⁶)^(2/3) = 4.37 mₑ.

With four different tenths of the k-points left out of the fit, though never the two at the edges, the conductivity mass is 5.644, 5.433, 5.630 and 5.435. Its largest change, 0.38 mₑ, is taken as the error from the sampling. BoltzTraP2's four fits and sums, for both carriers, took 5 s on 4 CPUs (AMD EPYC).

Hotter carriers reach further from the edge, where a band is no longer a parabola and other valleys begin:

| Carriers | T (K) | Lightest | Middle | Heaviest | Conductivity mass | Density-of-states mass |
| --- | --- | --- | --- | --- | --- | --- |
| holes | 300 | 2.77 | over 30 | over 30 | 7.75 | 6.19 |
| holes | 600 | 4.79 | over 30 | over 30 | 13.1 | 4.65 |
| holes | 900 | 7.33 | over 30 | over 30 | 18.8 | 3.92 |
| electrons | 300 | 2.92 | 5.98 | 16.4 | 5.26 | 4.37 |
| electrons | 600 | 5.77 | 11.5 | over 30 | 10.3 | 4.16 |
| electrons | 900 | 8.61 | 17.5 | over 30 | 15.4 | 3.73 |

### The undoped crystal

A band holds carriers as N = 2(m kT/2πħ²)^(3/2) levels at its edge would, with m the density-of-states mass above. Heat then excites nᵢ = √(N_c N_v) exp(−E_g/2kT) of each kind. The gap is 2.390 + 1.483 = 3.873 eV, with the correction from the dielectric-dependent hybrid of r²SCAN, and is kept at its value for atoms at rest. Hybrids differ in how much exact exchange they mix in, and so in the gap. In the calculation of this polymorph's optics, HSE06 widens it by 3.009 − 2.391 = 0.618 eV. That would multiply nᵢ at 300 K by exp((1.483 − 0.618) eV/2kT), which is about 1.8×10⁷, and shows how uncertain nᵢ is.

| T (K) | N_c (per cm³) | N_v (per cm³) | E_g/2kT | nᵢ (per cm³) | Fermi level above the valence top (eV) |
| --- | --- | --- | --- | --- | --- |
| 300 | 2.29×10²⁰ | 3.86×10²⁰ | 74.91 | 8.73×10⁻¹³ | 1.943 |
| 600 | 6.01×10²⁰ | 7.12×10²⁰ | 37.45 | 35400 | 1.941 |
| 900 | 9.38×10²⁰ | 1.01×10²¹ | 24.97 | 1.39×10¹⁰ | 1.939 |

### Limits

A mass's error bar is its largest change when a tenth of the k-points is left out of the fit. That covers the sampling alone, and not the functional or the model. Spin–orbit coupling is left out of S153, though heavy elements make up much of a band edge in the run that relaxed the cell, so that side's mass is uncertain. No Boltzmann mobility is given for holes. The holes' conductivity mass is over 3 electron masses, so they would go only about an atomic spacing between collisions, and band transport doesn't describe them. No Boltzmann mobility is given for electrons. The electrons' conductivity mass is over 3 electron masses, so they would go only about an atomic spacing between collisions, and band transport doesn't describe them. Whether the crystal can be doped is a question for its defects.

## Thermoelectric transport in K2Tl2Ag2Sn9Au3Cl27 (S153)

The bands are VASP's, in r²SCAN, with a Hubbard U where the polymorph has one.

The values are those of state S153, which stands for the polymorph. The bands, and any rates of scattering, are those of the calculation of the carriers.

### From the bands alone

The Seebeck coefficient S is the mean entropy that a carrier takes with it, over its charge. It depends on how the time between collisions changes with energy, and not on its size, so with few carriers, all of one kind, the bands nearly settle it. Rigid bands are filled to each doping. Two simple models show how much it hangs on the scattering: one time for all carriers, and a rate in proportion to the density of states, as sound waves give. σ/τ is the conductivity for each second of that one time. A mean S is tr(σS)/tr σ, in which each direction counts by its conductivity, so off-diagonal terms can put it outside the three entries shown. The second model's rate can turn the sign of S, which is that model's doing and no prediction. Where heat excites about as many carriers as the doping gives, electrons and holes cancel in S, which then hangs on the gap and on the ratio of their times.

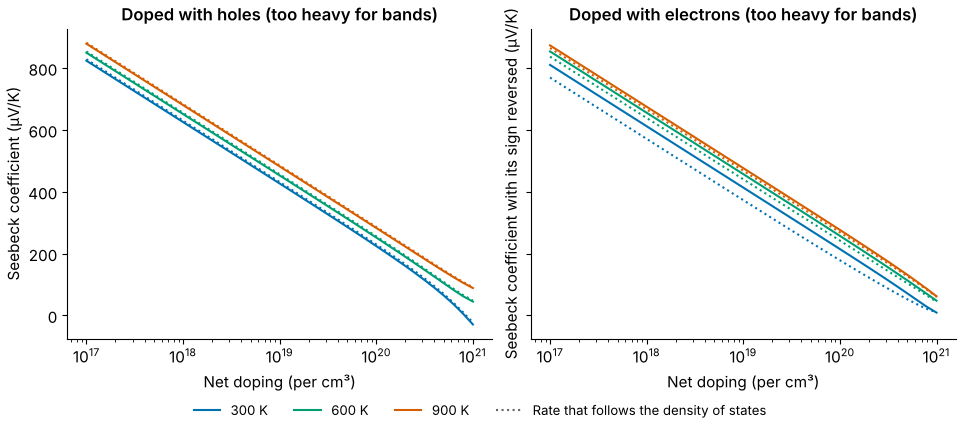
The Seebeck coefficient of K2Tl2Ag2Sn9Au3Cl27 (S153) from its bands alone, for grains side by side. Solid lines give every carrier the same time between collisions, and dotted ones a rate of scattering in proportion to the density of states. Where the carriers are too heavy for bands, the values are only formal.

With holes, which are too heavy for band transport, so that these are formal values, BoltzTraP2's sums give the following, with S in μV/K:

| T (K) | Net doping per cm³ | Fermi level into the band (eV) | S xx | S yy | S zz | Mean S | Mean S in the second model | σ/τ (S/(m s)) |
| --- | --- | --- | --- | --- | --- | --- | --- | --- |
| 300 | 10¹⁷ | −0.214 | +827 | +815 | +794 | +824 | +829 | 3.64×10¹⁴ |
| 300 | 3×10¹⁷ | −0.185 | +732 | +720 | +700 | +729 | +734 | 1.09×10¹⁵ |
| 300 | 10¹⁸ | −0.154 | +628 | +617 | +596 | +626 | +630 | 3.63×10¹⁵ |
| 300 | 3×10¹⁸ | −0.125 | +533 | +522 | +501 | +531 | +536 | 1.09×10¹⁶ |
| 300 | 10¹⁹ | −0.094 | +429 | +418 | +397 | +427 | +432 | 3.62×10¹⁶ |
| 300 | 3×10¹⁹ | −0.065 | +334 | +324 | +302 | +331 | +336 | 1.07×10¹⁷ |
| 300 | 10²⁰ | −0.031 | +226 | +222 | +197 | +224 | +230 | 3.45×10¹⁷ |
| 300 | 3×10²⁰ | +0.005 | +121 | +138 | +101 | +120 | +125 | 9.12×10¹⁷ |
| 300 | 10²¹ | +0.071 | −39 | +120 | +74 | −29 | −23 | 1.43×10¹⁸ |
| 600 | 10¹⁷ | −0.459 | +842 | +971 | +903 | +850 | +854 | 2.15×10¹⁴ |
| 600 | 3×10¹⁷ | −0.402 | +748 | +876 | +809 | +755 | +759 | 6.44×10¹⁴ |
| 600 | 10¹⁸ | −0.340 | +644 | +772 | +705 | +652 | +655 | 2.14×10¹⁵ |
| 600 | 3×10¹⁸ | −0.283 | +549 | +678 | +610 | +557 | +561 | 6.43×10¹⁵ |
| 600 | 10¹⁹ | −0.220 | +445 | +575 | +507 | +453 | +457 | 2.13×10¹⁶ |
| 600 | 3×10¹⁹ | −0.163 | +350 | +481 | +413 | +358 | +362 | 6.33×10¹⁶ |
| 600 | 10²⁰ | −0.097 | +243 | +382 | +313 | +252 | +256 | 2.03×10¹⁷ |
| 600 | 3×10²⁰ | −0.032 | +140 | +300 | +230 | +152 | +156 | 5.41×10¹⁷ |
| 600 | 10²¹ | +0.066 | +9 | +226 | +168 | +45 | +48 | 1.10×10¹⁸ |
| 900 | 10¹⁷ | −0.715 | +860 | +1034 | +958 | +879 | +882 | 1.50×10¹⁴ |
| 900 | 3×10¹⁷ | −0.630 | +765 | +939 | +863 | +784 | +788 | 4.49×10¹⁴ |
| 900 | 10¹⁸ | −0.537 | +661 | +835 | +759 | +681 | +684 | 1.50×10¹⁵ |
| 900 | 3×10¹⁸ | −0.451 | +567 | +741 | +665 | +586 | +589 | 4.49×10¹⁵ |
| 900 | 10¹⁹ | −0.358 | +463 | +637 | +561 | +482 | +485 | 1.49×10¹⁶ |
| 900 | 3×10¹⁹ | −0.272 | +367 | +543 | +467 | +387 | +390 | 4.43×10¹⁶ |
| 900 | 10²⁰ | −0.175 | +262 | +440 | +365 | +283 | +286 | 1.43×10¹⁷ |
| 900 | 3×10²⁰ | −0.081 | +162 | +348 | +274 | +187 | +190 | 3.92×10¹⁷ |
| 900 | 10²¹ | +0.047 | +44 | +244 | +175 | +89 | +91 | 9.41×10¹⁷ |

With four different tenths of the k-points left out of the fit, the mean S at 300 K and 10¹⁹ holes per cm³ is +426.9, +427.0, +426.7 and +427.5.

With electrons, which are too heavy for band transport, so that these are formal values, BoltzTraP2's sums give the following, with S in μV/K:

| T (K) | Net doping per cm³ | Fermi level into the band (eV) | S xx | S yy | S zz | Mean S | Mean S in the second model | σ/τ (S/(m s)) |
| --- | --- | --- | --- | --- | --- | --- | --- | --- |
| 300 | 10¹⁷ | −0.200 | −799 | −826 | −813 | −811 | −770 | 5.35×10¹⁴ |
| 300 | 3×10¹⁷ | −0.172 | −704 | −731 | −718 | −716 | −675 | 1.61×10¹⁵ |
| 300 | 10¹⁸ | −0.140 | −601 | −628 | −615 | −612 | −571 | 5.35×10¹⁵ |
| 300 | 3×10¹⁸ | −0.112 | −506 | −533 | −520 | −517 | −477 | 1.60×10¹⁶ |
| 300 | 10¹⁹ | −0.081 | −402 | −429 | −416 | −414 | −373 | 5.30×10¹⁶ |
| 300 | 3×10¹⁹ | −0.052 | −308 | −334 | −321 | −319 | −279 | 1.56×10¹⁷ |
| 300 | 10²⁰ | −0.018 | −204 | −229 | −217 | −215 | −179 | 4.87×10¹⁷ |
| 300 | 3×10²⁰ | +0.017 | −109 | −132 | −119 | −118 | −91 | 1.21×10¹⁸ |
| 300 | 10²¹ | +0.074 | −2 | −32 | +9 | −9 | −10 | 2.02×10¹⁸ |
| 600 | 10¹⁷ | −0.450 | −847 | −870 | −847 | −854 | −837 | 2.75×10¹⁴ |
| 600 | 3×10¹⁷ | −0.393 | −753 | −775 | −752 | −760 | −743 | 8.24×10¹⁴ |
| 600 | 10¹⁸ | −0.331 | −649 | −672 | −649 | −656 | −639 | 2.74×10¹⁵ |
| 600 | 3×10¹⁸ | −0.274 | −554 | −577 | −554 | −561 | −544 | 8.22×10¹⁵ |
| 600 | 10¹⁹ | −0.211 | −450 | −473 | −450 | −457 | −441 | 2.73×10¹⁶ |
| 600 | 3×10¹⁹ | −0.154 | −355 | −378 | −355 | −362 | −346 | 8.09×10¹⁶ |
| 600 | 10²⁰ | −0.089 | −251 | −274 | −249 | −258 | −242 | 2.58×10¹⁷ |
| 600 | 3×10²⁰ | −0.026 | −153 | −177 | −149 | −160 | −148 | 6.86×10¹⁷ |
| 600 | 10²¹ | +0.064 | −40 | −68 | −24 | −48 | −45 | 1.49×10¹⁸ |
| 900 | 10¹⁷ | −0.709 | −875 | −886 | −862 | −874 | −865 | 1.83×10¹⁴ |
| 900 | 3×10¹⁷ | −0.624 | −780 | −792 | −768 | −779 | −770 | 5.50×10¹⁴ |
| 900 | 10¹⁸ | −0.531 | −676 | −688 | −664 | −675 | −667 | 1.83×10¹⁵ |
| 900 | 3×10¹⁸ | −0.445 | −581 | −593 | −569 | −581 | −572 | 5.49×10¹⁵ |
| 900 | 10¹⁹ | −0.352 | −478 | −489 | −465 | −477 | −468 | 1.82×10¹⁶ |
| 900 | 3×10¹⁹ | −0.266 | −383 | −394 | −370 | −382 | −373 | 5.42×10¹⁶ |
| 900 | 10²⁰ | −0.170 | −278 | −290 | −265 | −277 | −269 | 1.75×10¹⁷ |
| 900 | 3×10²⁰ | −0.077 | −182 | −192 | −165 | −179 | −172 | 4.77×10¹⁷ |
| 900 | 10²¹ | +0.047 | −74 | −74 | −41 | −62 | −61 | 1.12×10¹⁸ |

With four different tenths of the k-points left out of the fit, the mean S at 300 K and 10¹⁹ electrons per cm³ is −416.2, −412.0, −415.2 and −415.4.

### Limits

The error bar on a Seebeck coefficient from the bands alone is its largest change when a tenth of the k-points is left out of the fit. That covers the sampling alone, and not the functional or the model. Spin–orbit coupling is left out of S153, though heavy elements make up much of a band edge in the run that relaxed the cell, so that side's mass is uncertain. No power factor is given for holes. The holes' conductivity mass is over 3 electron masses, so they would go only about an atomic spacing between collisions, and band transport doesn't describe them. No power factor is given for electrons. The electrons' conductivity mass is over 3 electron masses, so they would go only about an atomic spacing between collisions, and band transport doesn't describe them. The holes are so heavy that they may hop, and the Seebeck coefficient of a band then doesn't apply. The electrons are so heavy that they may hop, and the Seebeck coefficient of a band then doesn't apply. The bands are taken as rigid, and as they are at 0 K. Whether the crystal can be doped so far, or survives these temperatures, isn't decided here.
